# Simulated properties of Li20Zr2Ti, polymorph S14

Li20Zr2Ti is treated as an alloy, with no charges. A structure search gave the polymorphs and their orderings their names. “The learned potential” is the interatomic potential of that search. These logs supplement a report on the compound, whose other calculations supply the inputs that aren't derived here.

S14, an ordered state, as relaxed in r²SCAN+rVV10 with no U, in fractional coordinates:
P1; a 3.108, b 3.109, c 114.729, α 89.2, β 89.3, γ 60.0
Li 0.500 0.187 0.308
Li 0.151 0.962 0.088
Li 0.476 0.105 0.415
Li 0.826 0.446 0.394
Li 0.822 0.622 0.111
Li 0.813 0.646 0.023
Li 0.099 0.752 0.480
Li 0.153 0.970 0.045
Li 0.457 0.083 0.459
Li 0.824 0.582 0.199
Li 0.842 0.485 0.351
Li 0.506 0.121 0.372
Li 0.136 0.754 0.437
Li 0.813 0.634 0.066
Li 0.159 0.843 0.329
Li 0.489 0.225 0.222
Li 0.831 0.537 0.286
Li 0.829 0.544 0.243
Li 0.492 0.211 0.264
Li 0.149 0.994 0.002
Li 0.215 0.998 0.808
Li 0.700 0.356 0.588
Li 0.485 0.326 0.916
Li 0.835 0.666 0.894
Li 0.005 0.681 0.611
Li 0.424 0.063 0.524
Li 0.802 0.653 0.980
Li 0.725 0.389 0.545
Li 0.475 0.330 0.959
Li 0.952 0.682 0.699
Li 0.864 0.667 0.851
Li 0.189 0.006 0.872
Li 0.804 0.662 0.937
Li 0.051 0.703 0.567
Li 0.549 0.324 0.829
Li 0.282 0.989 0.722
Li 0.885 0.655 0.786
Li 0.927 0.647 0.743
Li 0.572 0.324 0.765
Li 0.748 0.414 0.502
Zr 0.486 0.281 0.134
Zr 0.484 0.262 0.176
Zr 0.657 0.347 0.634
Zr 0.641 0.338 0.676
Ti 0.819 0.604 0.155
Ti 0.315 0.010 0.655
Li has 12 neighbours at 3.00–3.29 Å; Zr has 9 neighbours at 2.95–3.11 Å; Ti has 12 neighbours at 2.95–3.11 Å.

A calculation below may use another cell or other axes, or relax the structure again.

## Charges and bonding of Li20Zr2Ti in polymorph S14

It is one ordered structure, in space group P1.

Bader's analysis divides space at the surfaces across which the electron density has no gradient, so that each nucleus has a basin. The basins were found in the density of all electrons, rebuilt from the projector-augmented waves, with the weights of Yu and Trinkle in critic2. The smooth valence density was then added up in them, since a grid can't resolve the cusps at the nuclei.

The cell has 46 atoms, and these vectors in Å, which fix the axes x, y and z and all fractional coordinates: a₁ = (3.1082, -0.0007, -0.0018); a₂ = (-1.5544, 2.6936, 0.0014); a₃ = (-1.3824, -0.9764, 114.7162). The density is that of r²SCAN+rVV10 in VASP at 600 eV, on a 12×12×1 mesh of k-points, and is tabulated on a grid of 54×54×1920 points.

```
       N       E                     dE             d eps       ncg     rms          rms(c)
DAV:   1    -0.562017426058E+03   -0.56202E+03   -0.61555E+02 32652   0.435E+01    0.705E+01
DAV:   2    -0.766567028920E+03   -0.20455E+03   -0.45614E+03 34024   0.225E+02    0.781E+01
DAV:   3    -0.374528947931E+03    0.39204E+03   -0.48407E+02 35624   0.167E+02    0.350E+01
DAV:   4    -0.295705841466E+03    0.78823E+02   -0.92065E+01 31544   0.340E+01    0.267E+01
DAV:   5    -0.292587599781E+03    0.31182E+01   -0.14045E+02 36360   0.443E+01    0.185E+01
DAV:   6    -0.288552996482E+03    0.40346E+01   -0.77318E+01 34160   0.151E+01    0.126E+01
DAV:   7    -0.290663575107E+03   -0.21106E+01   -0.22128E+01 33088   0.112E+01    0.102E+01
DAV:   8    -0.289059057342E+03    0.16045E+01   -0.15478E+01 33188   0.724E+00    0.839E+00
DAV:   9    -0.290492029604E+03   -0.14330E+01   -0.10167E+01 34040   0.103E+01    0.151E+01
DAV:  10    -0.288679777299E+03    0.18123E+01   -0.43905E+00 35272   0.570E+00    0.751E+00
DAV:  11    -0.288931947376E+03   -0.25217E+00   -0.89604E-01 33736   0.226E+00    0.743E+00
DAV:  12    -0.288727449024E+03    0.20450E+00   -0.14088E+00 34816   0.297E+00    0.499E+00
DAV:  13    -0.288427613603E+03    0.29984E+00   -0.10063E+00 34896   0.282E+00    0.329E+00
DAV:  14    -0.288274540961E+03    0.15307E+00   -0.57720E-01 33276   0.246E+00    0.116E+00
DAV:  15    -0.288279236889E+03   -0.46959E-02   -0.10044E-01 33320   0.114E+00    0.950E-01
DAV:  16    -0.288260232663E+03    0.19004E-01   -0.10169E-01 35288   0.747E-01    0.351E-01
DAV:  17    -0.288262453680E+03   -0.22210E-02   -0.23800E-02 32528   0.462E-01    0.313E-01
DAV:  18    -0.288262695230E+03   -0.24155E-03   -0.12144E-02 33848   0.365E-01    0.261E-01
DAV:  19    -0.288261090066E+03    0.16052E-02   -0.85451E-03 32160   0.287E-01    0.136E-01
DAV:  20    -0.288260965314E+03    0.12475E-03   -0.80119E-04 31432   0.121E-01    0.841E-02
DAV:  21    -0.288260919035E+03    0.46279E-04   -0.30488E-04 30008   0.696E-02    0.383E-02
DAV:  22    -0.288260934203E+03   -0.15168E-04   -0.73335E-05 26272   0.330E-02    0.214E-02
DAV:  23    -0.288260936311E+03   -0.21080E-05   -0.41981E-05 17104   0.324E-02
   1 F= -.28826094E+03 E0= -.28820339E+03  d E =-.115085E+00
```

This is critic2's table, with the atoms in order of atomic number. Volumes are in bohr³, each of 0.14818 Å³. The last column has the valence electrons in each basin, and the columns cp, ncp and mult, which label the sites, aren't used. Nor are Pop and Lap, the sums of the whole density and its Laplacian, which the cusps spoil.

```
* Integrated atomic properties
# Integrable properties 1 to 4
# Id   cp   ncp   Name  Z   mult     Volume            Pop             Lap          electrons
  1    1    1      Li   3   --   3.46609565E+01  2.18379947E+00  7.47612336E-03  2.18369295E+00
  2    2    2      Li   3   --   3.56014235E+01  2.18604710E+00  9.65333350E-03  2.18612153E+00
  3    3    3      Li   3   --   3.47066844E+01  2.18324898E+00 -1.89919696E-02  2.18378542E+00
  4    4    4      Li   3   --   3.45331251E+01  2.18405394E+00  5.92496791E-04  2.18384454E+00
  5    5    5      Li   3   --   3.27479078E+01  2.17235133E+00 -3.66603228E-03  2.17247552E+00
  6    6    6      Li   3   --   3.47120710E+01  2.18480043E+00  8.33292145E-03  2.18347108E+00
  7    7    7      Li   3   --   3.49072569E+01  2.18322019E+00  1.15560766E-03  2.18369872E+00
  8    8    8      Li   3   --   3.45923908E+01  2.18352249E+00 -3.80573203E-03  2.18401446E+00
  9    9    9      Li   3   --   3.48781018E+01  2.18300536E+00 -1.31852782E-02  2.18351354E+00
  10   10   10     Li   3   --   3.26877250E+01  2.17283306E+00 -2.64557776E-03  2.17301094E+00
  11   11   11     Li   3   --   3.46331965E+01  2.18394694E+00 -2.99293021E-03  2.18391937E+00
  12   12   12     Li   3   --   3.43907202E+01  2.18448529E+00  6.53163917E-03  2.18434885E+00
  13   13   13     Li   3   --   3.47035519E+01  2.18398571E+00 -5.05403079E-03  2.18372932E+00
  14   14   14     Li   3   --   3.46182284E+01  2.18401053E+00 -3.33663490E-03  2.18415676E+00
  15   15   15     Li   3   --   3.48023845E+01  2.18345630E+00 -2.10965534E-03  2.18370478E+00
  16   16   16     Li   3   --   3.54745852E+01  2.18645449E+00  5.85849309E-02  2.18676928E+00
  17   17   17     Li   3   --   3.46848829E+01  2.18394222E+00  4.69578963E-03  2.18352477E+00
  18   18   18     Li   3   --   3.44927734E+01  2.18400806E+00 -2.76406132E-03  2.18417345E+00
  19   19   19     Li   3   --   3.45992828E+01  2.18387710E+00 -1.58830453E-02  2.18413872E+00
  20   20   20     Li   3   --   3.45982844E+01  2.18375152E+00  2.06754458E-03  2.18411376E+00
  21   21   21     Li   3   --   3.44884733E+01  2.18395692E+00 -7.29278139E-03  2.18415918E+00
  22   22   22     Li   3   --   3.53714536E+01  2.18579555E+00  1.91265139E-02  2.18606331E+00
  23   23   23     Li   3   --   3.47136707E+01  2.18377936E+00 -1.22753243E-03  2.18373942E+00
  24   24   24     Li   3   --   3.46535296E+01  2.18401304E+00  6.64801672E-03  2.18365121E+00
  25   25   25     Li   3   --   3.27578596E+01  2.17261221E+00  3.03363816E-03  2.17297558E+00
  26   26   26     Li   3   --   3.46453808E+01  2.18373502E+00  3.71838599E-02  2.18394436E+00
  27   27   27     Li   3   --   3.46343030E+01  2.18348579E+00 -3.31512817E-03  2.18392386E+00
  28   28   28     Li   3   --   3.46285357E+01  2.18467314E+00  1.42162684E-02  2.18382198E+00
  29   29   29     Li   3   --   3.47302773E+01  2.18371795E+00  2.22873144E-02  2.18380121E+00
  30   30   30     Li   3   --   3.28394625E+01  2.17272088E+00  2.00288614E-03  2.17250114E+00
  31   31   31     Li   3   --   3.46384260E+01  2.18389030E+00 -4.53217943E-03  2.18426077E+00
  32   32   32     Li   3   --   3.45971085E+01  2.18403864E+00 -1.30758395E-03  2.18398298E+00
  33   33   33     Li   3   --   3.47081757E+01  2.18369114E+00 -7.96998190E-04  2.18390711E+00
  34   34   34     Li   3   --   3.45805678E+01  2.18455110E+00 -6.95213058E-03  2.18404210E+00
  35   35   35     Li   3   --   3.45384433E+01  2.18386067E+00 -8.51542203E-03  2.18411926E+00
  36   36   36     Li   3   --   3.52715456E+01  2.18571195E+00  2.81475525E-03  2.18571877E+00
  37   37   37     Li   3   --   3.46266278E+01  2.18404056E+00  2.72435103E-03  2.18365474E+00
  38   38   38     Li   3   --   3.45357665E+01  2.18477359E+00 -7.64319460E-03  2.18408308E+00
  39   39   39     Li   3   --   3.46472538E+01  2.18348235E+00 -1.08682305E-02  2.18398402E+00
  40   40   40     Li   3   --   3.46307107E+01  2.18396584E+00 -7.04385169E-03  2.18406611E+00
  41   41   41     Ti   22  --   1.05517755E+02  2.09491444E+01  3.63424846E-01  1.15094428E+01
  42   42   42     Ti   22  --   1.05870202E+02  2.08923113E+01  1.88829012E-01  1.15157713E+01
  43   43   43     Zr   40  --   2.34879215E+02  4.06545616E+01  1.03113424E-01  1.27374620E+01
  44   44   44     Zr   40  --   2.33871451E+02  4.45784043E+01  3.58994897E-01  1.27353580E+01
  45   45   45     Zr   40  --   2.31393271E+02  4.00284280E+01  2.80143863E-01  1.27018516E+01
  46   46   46     Zr   40  --   2.32626716E+02  4.04777026E+01 -2.49295125E-02  1.27039599E+01
  47    --   --    ??   --  --   8.90462788E-01  2.69264461E-02 -9.59009726E-02  2.69257368E-02
  48    --   --    ??   --  --   7.57484523E-01  2.22466551E-02 -1.49346745E-01  2.22480912E-02
  49    --   --    ??   --  --   9.24536404E-01  2.53068522E-02 -1.84517355E-01  2.53042998E-02
  50    --   --    ??   --  --   1.16537487E+00  2.80112376E-02  6.44443957E-02  2.80088326E-02
  51    --   --    ??   --  --   3.69121775E+00  1.07448133E-01 -6.16426264E-01  1.07434427E-01
  52    --   --    ??   --  --   4.00204489E+00  1.15872299E-01 -2.93508114E-01  1.15849661E-01
  53    --   --    ??   --  --   5.51068449E+01  4.32922379E-01 -1.49666512E-02  4.32934202E-01
  54    --   --    ??   --  --   4.43530515E+01  3.49294948E-01 -6.12538981E-03  3.49319107E-01
  55    --   --    ??   --  --   4.85750966E+01  3.81170834E-01  6.62796599E-03  3.81194710E-01
  56    --   --    ??   --  --   8.72621649E+01  6.79003679E-01 -6.94651601E-03  6.78983512E-01
  57    --   --    ??   --  --   4.86939305E+01  3.80485921E-01  1.43744084E-02  3.80520867E-01
  58    --   --    ??   --  --   6.57899167E+01  5.13393127E-01  2.95103822E-03  5.13405705E-01
  59    --   --    ??   --  --   3.09253365E+01  2.39569453E-01  3.22710898E-02  2.39573097E-01
  60    --   --    ??   --  --   5.33954034E+01  4.18642416E-01  6.77497578E-03  4.18634729E-01
  61    --   --    ??   --  --   2.70394690E+01  2.11841790E-01  3.89150324E-03  2.11854118E-01
  62    --   --    ??   --  --   3.64166193E+01  2.83794722E-01  3.40884028E-03  2.83792633E-01
  63    --   --    ??   --  --   4.52851080E+01  3.54264482E-01  9.81362830E-03  3.54298569E-01
  64    --   --    ??   --  --   3.44556137E+01  2.66243773E-01 -1.79746679E-03  2.66277986E-01
  65    --   --    ??   --  --   4.99070779E+01  3.90031237E-01 -5.66045448E-03  3.90032911E-01
  66    --   --    ??   --  --   2.95802766E+01  2.31388657E-01  5.08227077E-03  2.31380151E-01
  67    --   --    ??   --  --   5.54102791E+01  4.32022603E-01 -3.41029546E-02  4.32068729E-01
  68    --   --    ??   --  --   2.56367501E+01  2.00522908E-01  6.19886783E-03  2.00529230E-01
  69    --   --    ??   --  --   2.67112940E+01  2.08737427E-01  5.79660693E-03  2.08735010E-01
  70    --   --    ??   --  --   3.15630126E+01  2.46808939E-01 -4.94609351E-03  2.46807034E-01
  71    --   --    ??   --  --   4.43399823E+01  3.45969787E-01 -8.80908385E-03  3.45967844E-01
  72    --   --    ??   --  --   8.74039197E+00  6.89416645E-02 -2.22755642E-03  6.89462694E-02
  73    --   --    ??   --  --   1.78142562E+01  1.39054556E-01 -1.12820431E-02  1.39060677E-01
  74    --   --    ??   --  --   4.82029934E+01  3.75478725E-01 -1.51085466E-03  3.75474629E-01
  75    --   --    ??   --  --   4.23256546E+01  3.29026243E-01 -1.88030778E-03  3.29022129E-01
  76    --   --    ??   --  --   3.20052069E+01  2.47900700E-01  1.18174360E-03  2.47908960E-01
  77    --   --    ??   --  --   6.96586765E+00  5.47842985E-02 -9.25203033E-05  5.47877683E-02
  78    --   --    ??   --  --   2.71701304E+01  2.11188634E-01 -1.30986540E-02  2.11177936E-01
  79    --   --    ??   --  --   1.10583855E+00  8.77890621E-03  2.40205985E-04  8.77949391E-03
  80    --   --    ??   --  --   3.61119574E+01  2.81133466E-01 -7.42608617E-03  2.81148529E-01
  81    --   --    ??   --  --   4.72843250E+01  3.66938248E-01  5.20630990E-03  3.66944392E-01
  82    --   --    ??   --  --   6.68376032E+00  5.25274044E-02  7.18215551E-04  5.25263880E-02
  83    --   --    ??   --  --   4.19734301E+01  3.24650536E-01 -1.64321033E-02  3.24642797E-01
  84    --   --    ??   --  --   2.75238304E+01  2.14226592E-01  2.76303603E-03  2.14226140E-01
  85    --   --    ??   --  --   1.81064804E+01  1.40627846E-01  1.14576933E-02  1.40636525E-01
  86    --   --    ??   --  --   3.63668807E+01  2.83002630E-01 -3.15059689E-03  2.83033861E-01
  87    --   --    ??   --  --   5.30104930E+00  4.16454773E-02  5.83992608E-04  4.16480789E-02
  88    --   --    ??   --  --   5.67763831E+00  4.46117485E-02 -4.40672976E-04  4.46145427E-02
  89    --   --    ??   --  --   5.23235196E+00  4.11035618E-02 -5.30326817E-04  4.11061196E-02
  90    --   --    ??   --  --   3.99782199E+01  3.10974221E-01  2.68730434E-03  3.10998237E-01
  91    --   --    ??   --  --   4.38926769E+01  3.41825834E-01 -8.32693107E-03  3.41826290E-01
  92    --   --    ??   --  --   3.51340217E+01  2.72738639E-01  3.24483325E-03  2.72736791E-01
  93    --   --    ??   --  --   4.07195793E+01  3.15810384E-01 -3.73632537E-03  3.15809992E-01
  94    --   --    ??   --  --   4.47525523E+01  3.48354293E-01  6.75402769E-03  3.48354076E-01
  95    --   --    ??   --  --   4.32393269E+01  3.34239486E-01 -1.65936545E-02  3.34268368E-01
  96    --   --    ??   --  --   5.81871842E+00  4.55527058E-02 -4.18753313E-04  4.55551902E-02
  97    --   --    ??   --  --   4.44161955E+01  3.45244510E-01 -3.15219624E-03  3.45250057E-01
  98    --   --    ??   --  --   4.61394901E+01  3.58443087E-01  1.07044269E-02  3.58455751E-01
  99    --   --    ??   --  --   3.01487254E+00  2.37620041E-02 -5.02054377E-05  2.37615942E-02
  100   --   --    ??   --  --   6.90461151E+00  5.38494741E-02  2.68795914E-03  5.38494718E-02
  101   --   --    ??   --  --   4.89329744E+01  3.79480431E-01  1.27763873E-02  3.79507006E-01
  102   --   --    ??   --  --   4.80098145E+01  3.73100688E-01 -2.10226679E-03  3.73113561E-01
  103   --   --    ??   --  --   4.08895235E+00  3.20925419E-02  1.54331987E-02  3.20911539E-02
  104   --   --    ??   --  --   6.51357082E+00  5.10150642E-02 -7.44597509E-03  5.10126149E-02
  105   --   --    ??   --  --   4.87162972E+01  3.77514250E-01  3.63372938E-03  3.77514446E-01
  106   --   --    ??   --  --   4.81840856E+00  3.78092639E-02  5.48167187E-03  3.78075945E-02
  107   --   --    ??   --  --   4.97851260E+00  3.90451962E-02 -1.89712654E-03  3.90434846E-02
  108   --   --    ??   --  --   7.74733510E+00  6.05814507E-02  3.02969319E-03  6.05858772E-02
  109   --   --    ??   --  --   5.36339402E+00  4.20431471E-02  4.71187448E-03  4.20434396E-02
  110   --   --    ??   --  --   4.78254053E+00  3.74951154E-02 -3.40160203E-03  3.74954047E-02
  111   --   --    ??   --  --   9.26287759E-01  7.33279034E-03  6.06954806E-06  7.33324417E-03
  112   --   --    ??   --  --   5.23034763E+00  4.09904550E-02 -2.90605865E-06  4.09907425E-02
  113   --   --    ??   --  --   3.98394174E+01  3.09635175E-01  3.04136537E-03  3.09633278E-01
  114   --   --    ??   --  --   4.62320277E+01  3.58592623E-01 -9.06965175E-03  3.58591792E-01
  115   --   --    ??   --  --   8.12932456E+00  6.31288314E-02 -4.16271760E-04  6.31341501E-02
  116   --   --    ??   --  --   1.95281171E+01  1.52279287E-01  2.27936073E-03  1.52280833E-01
  117   --   --    ??   --  --   1.12211322E+01  8.65698659E-02 -5.02963132E-03  8.65729577E-02
  118   --   --    ??   --  --   4.27542123E+01  3.30819048E-01 -1.06059068E-02  3.30819518E-01
  119   --   --    ??   --  --   6.02251423E+00  4.72624209E-02  6.56485400E-05  4.72616855E-02
  120   --   --    ??   --  --   6.16886633E+01  4.59256368E-01 -6.02796864E-02  4.59290979E-01
  121   --   --    ??   --  --   2.03653773E-01  1.59479261E-03  5.94860805E-06  1.59483077E-03
  122   --   --    ??   --  --   6.16693071E+00  4.82281292E-02  1.11868517E-03  4.82276338E-02
  123   --   --    ??   --  --   4.80452123E+00  3.76494196E-02  6.13089736E-04  3.76488317E-02
  124   --   --    ??   --  --   4.82589653E+00  3.78204512E-02  8.34480615E-04  3.78198630E-02
  125   --   --    ??   --  --   2.54448265E+01  1.96976448E-01  6.55655818E-03  1.96990115E-01
  126   --   --    ??   --  --   8.37345313E+00  6.55022572E-02  3.17899905E-03  6.55083309E-02
  127   --   --    ??   --  --   4.39224883E+01  3.40247963E-01 -1.30240621E-02  3.40246791E-01
  128   --   --    ??   --  --   4.50787397E+01  3.49042432E-01 -2.16776981E-04  3.49037534E-01
  129   --   --    ??   --  --   2.52351280E+00  1.98359351E-02 -7.46022922E-04  1.98380546E-02
  130   --   --    ??   --  --   7.63518563E+00  5.97556732E-02  4.74669465E-03  5.97558139E-02
  131   --   --    ??   --  --   4.39617887E+01  3.40752473E-01  8.67206475E-03  3.40751288E-01
  132   --   --    ??   --  --   6.82943904E+00  5.32510357E-02  2.35614843E-05  5.32567699E-02
  133   --   --    ??   --  --   4.98243683E+00  3.89895883E-02  7.78074960E-04  3.89919172E-02
  134   --   --    ??   --  --   4.42019625E+01  3.42349635E-01 -2.79740847E-03  3.42348104E-01
  135   --   --    ??   --  --   4.36282605E+01  3.36975981E-01  8.10655544E-03  3.37005679E-01
  136   --   --    ??   --  --   4.24197657E+01  3.27513328E-01  2.64098519E-03  3.27540029E-01
  137   --   --    ??   --  --   4.66072547E+01  3.60460192E-01  1.49660514E-03  3.60476448E-01
  138   --   --    ??   --  --   5.85922295E+00  4.58055602E-02  8.21957125E-04  4.58082890E-02
  139   --   --    ??   --  --   6.68737046E+00  5.22576594E-02  1.21306735E-03  5.22604896E-02
  140   --   --    ??   --  --   3.05464774E+01  2.36534428E-01 -2.73403094E-03  2.36532234E-01
  141   --   --    ??   --  --   4.13800301E+01  3.20061616E-01  1.09634135E-03  3.20086398E-01
  142   --   --    ??   --  --   1.17778947E+01  9.15928992E-02  1.92401165E-02  9.15897884E-02
  143   --   --    ??   --  --   4.25643266E+00  3.32520513E-02  3.28307441E-04  3.32539953E-02
  144   --   --    ??   --  --   4.03317867E+01  3.12174862E-01 -4.30278754E-03  3.12195829E-01
  145   --   --    ??   --  --   8.33686080E+00  6.49256051E-02 -2.16026196E-03  6.49252442E-02
  146   --   --    ??   --  --   4.44011106E+01  3.42970940E-01 -1.78287875E-03  3.42987446E-01
  147   --   --    ??   --  --   3.97177409E+01  3.07379384E-01 -2.05017720E-03  3.07386004E-01
  148   --   --    ??   --  --   7.61478838E+00  5.92186378E-02 -1.61197941E-02  5.92186317E-02
  149   --   --    ??   --  --   4.40319236E+01  3.40258111E-01 -2.35693569E-03  3.40257801E-01
  150   --   --    ??   --  --   1.23646489E+01  9.63137664E-02  4.29161920E-03  9.63123804E-02
  151   --   --    ??   --  --   8.86398924E-01  6.89594194E-03  1.84968772E-04  6.89583370E-03
  152   --   --    ??   --  --   6.87151515E+00  5.34044978E-02 -1.23002870E-03  5.34074307E-02
  153   --   --    ??   --  --   7.13375975E+00  5.57646435E-02 -3.59914797E-03  5.57688346E-02
  154   --   --    ??   --  --   7.83312732E+01  5.77378146E-01 -4.96903935E-02  5.77460722E-01
  155   --   --    ??   --  --   2.69893625E+01  2.08218396E-01 -8.27730155E-03  2.08223017E-01
  156   --   --    ??   --  --   6.34900973E+00  4.94678657E-02  7.59719938E-04  4.94677468E-02
  157   --   --    ??   --  --   7.95878234E+01  5.86757217E-01  4.41961646E-04  5.86815193E-01
  158   --   --    ??   --  --   6.81157479E+00  5.28424397E-02  1.92446955E-03  5.28421499E-02
  159   --   --    ??   --  --   1.99799173E+01  1.55669764E-01  4.12387004E-05  1.55670024E-01
  160   --   --    ??   --  --   4.36847821E+01  3.37669046E-01  9.90093665E-04  3.37667657E-01
  161   --   --    ??   --  --   2.43898698E+01  1.87785876E-01 -3.49401655E-03  1.87804918E-01
  162   --   --    ??   --  --   4.68127149E+00  3.65439790E-02  1.56704075E-03  3.65466420E-02
  163   --   --    ??   --  --   5.09076155E+00  3.96934466E-02 -7.02702250E-03  3.96962170E-02
  164   --   --    ??   --  --   4.28253964E+00  3.34259538E-02  1.87002318E-04  3.34259464E-02
  165   --   --    ??   --  --   6.93340348E+00  5.40585425E-02  1.67657465E-03  5.40595264E-02
  166   --   --    ??   --  --   6.28460780E+00  4.89151561E-02  1.39121542E-03  4.89149443E-02
  167   --   --    ??   --  --   4.80563057E+00  3.75037890E-02  6.56580738E-04  3.75037876E-02
  168   --   --    ??   --  --   4.03440622E+01  3.11189534E-01 -6.61518795E-04  3.11180979E-01
  169   --   --    ??   --  --   1.16795017E+00  9.18261757E-03 -2.95556732E-03  9.18261608E-03
  170   --   --    ??   --  --   4.49849979E+00  3.51225942E-02  3.18518218E-04  3.51225890E-02
  171   --   --    ??   --  --   2.87689142E+00  2.25177820E-02 -2.11762482E-04  2.25178893E-02
  172   --   --    ??   --  --   1.14032365E+00  8.88056662E-03  1.29658757E-04  8.88121696E-03
  173   --   --    ??   --  --   1.55076634E+01  1.19529652E-01 -1.04834659E-03  1.19538336E-01
  174   --   --    ??   --  --   6.48679196E+00  5.05175363E-02  6.16364987E-04  5.05193861E-02
  175   --   --    ??   --  --   4.93536711E+00  3.84981441E-02 -6.70456882E-04  3.84984388E-02
  176   --   --    ??   --  --   1.48554652E+01  1.14179449E-01 -8.81256929E-03  1.14178994E-01
  177   --   --    ??   --  --   6.93399427E+00  5.37469702E-02 -2.68552094E-04  5.37466144E-02
  178   --   --    ??   --  --   7.48527834E+00  5.79445465E-02  1.22523918E-03  5.79485653E-02
  179   --   --    ??   --  --   1.03744063E+00  8.01252844E-03 -1.95011899E-04  8.01353838E-03
  180   --   --    ??   --  --   1.95429601E+00  1.53029726E-02 -2.30099839E-03  1.53028294E-02
  181   --   --    ??   --  --   3.20937602E+00  2.50800044E-02 -2.37525344E-04  2.50796996E-02
  182   --   --    ??   --  --   3.55489799E+00  2.77296898E-02  8.83900564E-03  2.77299020E-02
  183   --   --    ??   --  --   1.11635337E+00  8.76227548E-03 -1.19053158E-04  8.76229929E-03
  184   --   --    ??   --  --   6.66002491E+00  5.16529946E-02 -1.10633239E-04  5.16525394E-02
  185   --   --    ??   --  --   6.26875788E+00  4.86492616E-02  7.00967574E-04  4.86511970E-02
  186   --   --    ??   --  --   7.01656371E+00  5.42747015E-02 -2.56896892E-03  5.42804192E-02
  187   --   --    ??   --  --   4.09690292E+01  3.15763249E-01 -1.12485810E-02  3.15778574E-01
  188   --   --    ??   --  --   1.75545865E+01  1.27866378E-01 -4.10298864E-03  1.27881739E-01
  189   --   --    ??   --  --   3.16425203E+00  2.46496835E-02  1.21700467E-03  2.46495406E-02
  190   --   --    ??   --  --   1.28857674E+01  9.92074999E-02  1.94774449E-02  9.92095696E-02
  191   --   --    ??   --  --   6.86491258E+00  5.31633245E-02  1.08293811E-03  5.31672648E-02
  192   --   --    ??   --  --   2.34873335E+01  1.80093856E-01 -2.68842528E-03  1.80119182E-01
  193   --   --    ??   --  --   3.98892014E+01  3.07160055E-01  7.69730103E-03  3.07175366E-01
  194   --   --    ??   --  --   4.33456988E+01  3.33471113E-01  2.39733130E-03  3.33501669E-01
  195   --   --    ??   --  --   1.64187236E+01  1.27161638E-01 -6.43949590E-03  1.27164193E-01
  196   --   --    ??   --  --   1.74632780E+01  1.35517510E-01  1.96575295E-03  1.35517581E-01
  197   --   --    ??   --  --   1.18671025E+01  9.19483002E-02 -2.76715329E-03  9.19551682E-02
  198   --   --    ??   --  --   2.10473966E+00  1.63752487E-02 -4.15543094E-04  1.63749897E-02
  199   --   --    ??   --  --   3.19887903E+00  2.49080077E-02 -3.03933977E-04  2.49079423E-02
  200   --   --    ??   --  --   1.41387413E-01  1.11274740E-03  4.66036275E-05  1.11278987E-03
  201   --   --    ??   --  --   2.09619764E+00  1.63380635E-02  1.88275263E-02  1.63380347E-02
  202   --   --    ??   --  --   1.18800966E+01  9.18631813E-02 -1.20188939E-02  9.18606106E-02
  203   --   --    ??   --  --   4.46873650E+01  3.42446589E-01  5.95948665E-03  3.42478841E-01
  204   --   --    ??   --  --   3.23701766E+00  2.51780459E-02 -1.49137480E-03  2.51796817E-02
  205   --   --    ??   --  --   3.07206158E+00  2.39051496E-02 -2.29019666E-05  2.39050647E-02
  206   --   --    ??   --  --   4.89877364E+00  3.81515858E-02  6.86508939E-04  3.81512435E-02
  207   --   --    ??   --  --   2.68784300E+00  2.09211306E-02 -1.33530562E-05  2.09224360E-02
  208   --   --    ??   --  --   6.61274032E+01  4.82290606E-01 -4.28321624E-03  4.82257326E-01
  209   --   --    ??   --  --   2.79123357E+00  2.17010759E-02  1.15195385E-03  2.17008672E-02
  210   --   --    ??   --  --   3.44133120E+01  2.64319159E-01  2.79642469E-03  2.64339884E-01
  211   --   --    ??   --  --   2.82351957E+00  2.19365433E-02  2.43536580E-04  2.19363322E-02
  212   --   --    ??   --  --   3.18812157E+00  2.47525322E-02 -3.62355905E-03  2.47545147E-02
  213   --   --    ??   --  --   3.28508930E+00  2.52841040E-02 -4.92212194E-04  2.52857520E-02
  214   --   --    ??   --  --   3.43607171E+00  2.65797231E-02  5.96749910E-03  2.65813721E-02
  215   --   --    ??   --  --   9.66022293E-01  7.55077801E-03 -2.13081422E-04  7.55127597E-03
  216   --   --    ??   --  --   2.59548899E+00  2.01437166E-02 -9.04671824E-05  2.01450333E-02
  217   --   --    ??   --  --   6.54945331E+00  5.04710217E-02  1.48040453E-03  5.04734846E-02
  218   --   --    ??   --  --   4.21924498E+01  3.23322706E-01  1.99661536E-03  3.23354262E-01
  219   --   --    ??   --  --   1.82467839E+00  1.42071271E-02  1.48096645E-03  1.42069038E-02
  220   --   --    ??   --  --   1.14545908E+01  8.85945121E-02  1.83802810E-03  8.85938734E-02
  221   --   --    ??   --  --   7.13793979E+00  5.52970070E-02 -2.02838954E-03  5.52966987E-02
  222   --   --    ??   --  --   4.67250330E+00  3.62200152E-02 -2.48330543E-04  3.62230369E-02
  223   --   --    ??   --  --   2.95946540E+01  2.25735529E-01  3.57094512E-03  2.25715947E-01
  224   --   --    ??   --  --   1.83822715E-01  1.42454720E-03 -5.16031412E-04  1.42450622E-03
  225   --   --    ??   --  --   6.92479562E+00  5.33915939E-02  3.31188356E-03  5.33942104E-02
  226   --   --    ??   --  --   7.08127267E+00  5.47133972E-02 -3.06116070E-03  5.47130514E-02
  227   --   --    ??   --  --   1.32784490E+00  1.03513291E-02 -6.61795094E-04  1.03521093E-02
  228   --   --    ??   --  --   6.33803903E-02  4.90240567E-04  4.25972378E-06  4.90240263E-04
  229   --   --    ??   --  --   7.26137825E-01  5.67196606E-03  2.44817120E-06  5.67194030E-03
  230   --   --    ??   --  --   2.35361664E+00  1.81381221E-02 -3.74815623E-04  1.81393387E-02
  231   --   --    ??   --  --   2.14424587E+00  1.66253161E-02  6.97288163E-04  1.66256265E-02
  232   --   --    ??   --  --   1.53378582E-01  1.18740430E-03  7.18390799E-05  1.18750016E-03
  233   --   --    ??   --  --   3.71273131E+00  2.87647650E-02 -1.70308200E-04  2.87646967E-02
  234   --   --    ??   --  --   4.00171469E+00  3.09818773E-02  4.71638259E-03  3.09808894E-02
  235   --   --    ??   --  --   7.24849786E+00  5.57000607E-02 -7.12571052E-04  5.57044521E-02
  236   --   --    ??   --  --   3.71132481E+01  2.75269766E-01 -9.14692073E-02  2.75286859E-01
  237   --   --    ??   --  --   3.88099846E+00  2.99433878E-02  1.73560355E-02  2.99455133E-02
  238   --   --    ??   --  --   8.20711481E+00  6.29690078E-02 -6.62828797E-03  6.29744000E-02
  239   --   --    ??   --  --   9.97303548E-02  7.69747071E-04  1.96311423E-05  7.69809637E-04
  240   --   --    ??   --  --   8.42736383E-01  6.55079130E-03 -3.53262016E-05  6.55077305E-03
  241   --   --    ??   --  --   3.06312624E+00  2.36953243E-02 -5.17840946E-05  2.36964532E-02
  242   --   --    ??   --  --   2.16980238E+00  1.67939105E-02  3.62899542E-05  1.67956694E-02
  243   --   --    ??   --  --   2.39593718E+01  1.77380944E-01 -6.16022137E-03  1.77397009E-01
  244   --   --    ??   --  --   2.04595190E+00  1.58134120E-02 -4.15146206E-03  1.58141525E-02
  245   --   --    ??   --  --   6.74344071E-01  5.22297338E-03  1.10137054E-05  5.22320730E-03
  246   --   --    ??   --  --   2.22362067E+00  1.72614977E-02 -8.59264773E-03  1.72622996E-02
  247   --   --    ??   --  --   1.46603986E+00  1.13535190E-02 -1.34144818E-04  1.13545195E-02
  248   --   --    ??   --  --   4.55539529E+00  3.52023237E-02 -1.95267456E-05  3.52050244E-02
  249   --   --    ??   --  --   1.75516293E+00  1.35466507E-02  1.59662442E-03  1.35463165E-02
  250   --   --    ??   --  --   4.90104679E-02  3.77482995E-04  3.92842687E-06  3.77488150E-04
  251   --   --    ??   --  --   1.85601762E+00  1.43254446E-02 -1.15219065E-04  1.43268646E-02
  252   --   --    ??   --  --   7.37893957E-01  5.67806962E-03  1.87814832E-03  5.67850389E-03
  253   --   --    ??   --  --   5.85134969E+00  4.50136121E-02 -8.73460153E-04  4.50175885E-02
  254   --   --    ??   --  --   2.73280021E+01  2.04369677E-01 -1.80309373E-02  2.04393657E-01
  255   --   --    ??   --  --   7.88729952E+00  6.04372798E-02 -1.29414561E-03  6.04427967E-02
  256   --   --    ??   --  --   1.11663984E+00  8.63409824E-03 -2.17043414E-05  8.63497445E-03
  257   --   --    ??   --  --   2.26986844E+00  1.75021318E-02 -3.20721430E-06  1.75034845E-02
  258   --   --    ??   --  --   2.02678358E+00  1.55988955E-02  2.45644707E-04  1.56003141E-02
  259   --   --    ??   --  --   3.78488246E+01  2.78380624E-01 -5.19530194E-02  2.78357528E-01
  260   --   --    ??   --  --   2.61421873E+00  2.00993971E-02  1.61326172E-03  2.01012871E-02
  261   --   --    ??   --  --   6.94572077E-01  5.11075997E-03 -6.29858921E-04  5.11137848E-03
  262   --   --    ??   --  --   1.20508829E+00  9.22862235E-03  2.56524892E-02  9.22780205E-03
  263   --   --    ??   --  --   1.71492464E+00  1.31217226E-02  1.09528073E-02  1.31204898E-02
  264   --   --    ??   --  --   4.66088936E-01  3.27692436E-03 -1.17737351E-03  3.27714699E-03
  265   --   --    ??   --  --   9.37784478E-01  6.52721546E-03 -3.45351774E-04  6.52648104E-03
  266   --   --    ??   --  --   1.44589676E+00  9.99198166E-03  1.46385331E-01  9.99281012E-03
  267   --   --    ??   --  --   7.60353058E-01  5.25026623E-03  1.81475650E-02  5.25107873E-03
------------------------------------------------------------------------------------------------
  Sum                            6.48024160E+03  3.25674436E+02 -1.31771677E-11  1.92000001E+02
```

critic2 took 41.0 s, reading the grids included, with 16 threads (AMD EPYC).

The basins hold 192.000 of the cell's 192 valence electrons, and fill 960.27 of its 960.27 Å³. An atom's charge is the valence count that the calculation gives it, less the electrons N in its basin. Its radius is that of a sphere of the basin's volume.

| Site | Atoms | Fractional position | Valence | N | Charge (e) | Volume (Å³) | Radius (Å) |
| --- | --- | --- | --- | --- | --- | --- | --- |
| Li1 | 1 | 0.313 0.813 0.308 | 3 | 2.184 | +0.816 | 5.14 | 1.07 |
| Li2 | 1 | 0.887 0.038 0.088 | 3 | 2.186 | +0.814 | 5.28 | 1.08 |
| Li3 | 1 | 0.419 0.895 0.415 | 3 | 2.184 | +0.816 | 5.14 | 1.07 |
| Li4 | 1 | 0.728 0.554 0.394 | 3 | 2.184 | +0.816 | 5.12 | 1.07 |
| Li5 | 1 | 0.557 0.378 0.111 | 3 | 2.172 | +0.828 | 4.85 | 1.05 |
| Li6 | 1 | 0.540 0.354 0.023 | 3 | 2.183 | +0.817 | 5.14 | 1.07 |
| Li7 | 1 | 0.150 0.248 0.480 | 3 | 2.184 | +0.816 | 5.17 | 1.07 |
| Li8 | 1 | 0.877 0.030 0.045 | 3 | 2.184 | +0.816 | 5.13 | 1.07 |
| Li9 | 1 | 0.460 0.917 0.459 | 3 | 2.183 | +0.817 | 5.17 | 1.07 |
| Li10 | 1 | 0.594 0.418 0.199 | 3 | 2.173 | +0.827 | 4.84 | 1.05 |
| Li11 | 1 | 0.673 0.515 0.351 | 3 | 2.184 | +0.816 | 5.13 | 1.07 |
| Li12 | 1 | 0.373 0.879 0.372 | 3 | 2.184 | +0.816 | 5.10 | 1.07 |
| Li13 | 1 | 0.110 0.246 0.437 | 3 | 2.184 | +0.816 | 5.14 | 1.07 |
| Li14 | 1 | 0.553 0.366 0.066 | 3 | 2.184 | +0.816 | 5.13 | 1.07 |
| Li15 | 1 | 0.998 0.157 0.329 | 3 | 2.184 | +0.816 | 5.16 | 1.07 |
| Li16 | 1 | 0.286 0.775 0.222 | 3 | 2.187 | +0.813 | 5.26 | 1.08 |
| Li17 | 1 | 0.632 0.463 0.286 | 3 | 2.183 | +0.817 | 5.14 | 1.07 |
| Li18 | 1 | 0.627 0.456 0.243 | 3 | 2.184 | +0.816 | 5.11 | 1.07 |
| Li19 | 1 | 0.296 0.789 0.264 | 3 | 2.184 | +0.816 | 5.13 | 1.07 |
| Li20 | 1 | 0.857 0.006 0.002 | 3 | 2.184 | +0.816 | 5.13 | 1.07 |
| Li21 | 1 | 0.787 0.002 0.808 | 3 | 2.184 | +0.816 | 5.11 | 1.07 |
| Li22 | 1 | 0.944 0.644 0.588 | 3 | 2.186 | +0.814 | 5.24 | 1.08 |
| Li23 | 1 | 0.189 0.674 0.916 | 3 | 2.184 | +0.816 | 5.14 | 1.07 |
| Li24 | 1 | 0.500 0.334 0.894 | 3 | 2.184 | +0.816 | 5.14 | 1.07 |
| Li25 | 1 | 0.313 0.319 0.611 | 3 | 2.173 | +0.827 | 4.85 | 1.05 |
| Li26 | 1 | 0.514 0.937 0.524 | 3 | 2.184 | +0.816 | 5.13 | 1.07 |
| Li27 | 1 | 0.545 0.347 0.980 | 3 | 2.184 | +0.816 | 5.13 | 1.07 |
| Li28 | 1 | 0.886 0.611 0.545 | 3 | 2.184 | +0.816 | 5.13 | 1.07 |
| Li29 | 1 | 0.195 0.670 0.959 | 3 | 2.184 | +0.816 | 5.15 | 1.07 |
| Li30 | 1 | 0.367 0.318 0.699 | 3 | 2.172 | +0.828 | 4.87 | 1.05 |
| Li31 | 1 | 0.470 0.333 0.851 | 3 | 2.184 | +0.816 | 5.13 | 1.07 |
| Li32 | 1 | 0.806 0.994 0.872 | 3 | 2.184 | +0.816 | 5.13 | 1.07 |
| Li33 | 1 | 0.534 0.338 0.937 | 3 | 2.184 | +0.816 | 5.14 | 1.07 |
| Li34 | 1 | 0.247 0.297 0.567 | 3 | 2.184 | +0.816 | 5.12 | 1.07 |
| Li35 | 1 | 0.127 0.676 0.829 | 3 | 2.184 | +0.816 | 5.12 | 1.07 |
| Li36 | 1 | 0.730 0.011 0.722 | 3 | 2.186 | +0.814 | 5.23 | 1.08 |
| Li37 | 1 | 0.460 0.345 0.786 | 3 | 2.184 | +0.816 | 5.13 | 1.07 |
| Li38 | 1 | 0.426 0.353 0.743 | 3 | 2.184 | +0.816 | 5.12 | 1.07 |
| Li39 | 1 | 0.104 0.676 0.765 | 3 | 2.184 | +0.816 | 5.13 | 1.07 |
| Li40 | 1 | 0.837 0.586 0.502 | 3 | 2.184 | +0.816 | 5.13 | 1.07 |
| Zr1 | 1 | 0.233 0.719 0.134 | 12 | 12.738 | -0.738 | 34.81 | 2.03 |
| Zr2 | 1 | 0.254 0.738 0.176 | 12 | 12.735 | -0.735 | 34.66 | 2.02 |
| Zr3 | 1 | 0.996 0.653 0.634 | 12 | 12.702 | -0.702 | 34.29 | 2.02 |
| Zr4 | 1 | 0.021 0.662 0.676 | 12 | 12.704 | -0.704 | 34.47 | 2.02 |
| Ti1 | 1 | 0.576 0.396 0.155 | 12 | 11.509 | +0.491 | 15.64 | 1.55 |
| Ti2 | 1 | 0.675 0.990 0.655 | 12 | 11.516 | +0.484 | 15.69 | 1.55 |

The density also has 221 maxima away from the nuclei, whose 30.78 electrons a cell belong to no atom here. The largest holds 0.68.

For an error bar the charges were found again in r²SCAN with lighter settings: 500 eV, a 9×9×1 mesh, a grid of 48×48×1600 points and no rVV10.

```
* Integrated atomic properties
# Integrable properties 1 to 4
# Id   cp   ncp   Name  Z   mult     Volume            Pop             Lap          electrons
  1    1    1      Li   3   --   3.46880527E+01  2.18501172E+00 -6.17634832E-02  2.18379574E+00
  2    2    2      Li   3   --   3.55491657E+01  2.18587181E+00 -3.37082250E-02  2.18567719E+00
  3    3    3      Li   3   --   3.48807086E+01  2.18452990E+00 -3.78551383E-02  2.18510401E+00
  4    4    4      Li   3   --   3.45047385E+01  2.18383781E+00 -3.58086227E-02  2.18341574E+00
  5    5    5      Li   3   --   3.27611563E+01  2.17259943E+00 -4.01644780E-02  2.17297398E+00
  6    6    6      Li   3   --   3.47912506E+01  2.18366174E+00 -4.51391127E-02  2.18413791E+00
  7    7    7      Li   3   --   3.49780816E+01  2.18419682E+00 -4.52413732E-02  2.18396245E+00
  8    8    8      Li   3   --   3.47993662E+01  2.18563628E+00 -3.90158078E-02  2.18547854E+00
  9    9    9      Li   3   --   3.48031812E+01  2.18427592E+00 -4.81303051E-02  2.18300825E+00
  10   10   10     Li   3   --   3.27305664E+01  2.17263456E+00 -2.27438356E-02  2.17353815E+00
  11   11   11     Li   3   --   3.45613784E+01  2.18253614E+00 -2.30835607E-02  2.18340470E+00
  12   12   12     Li   3   --   3.45523112E+01  2.18589864E+00 -4.02438231E-02  2.18516172E+00
  13   13   13     Li   3   --   3.48379332E+01  2.18477127E+00 -3.79161820E-02  2.18438601E+00
  14   14   14     Li   3   --   3.46270503E+01  2.18280418E+00 -3.67086199E-02  2.18354106E+00
  15   15   15     Li   3   --   3.49982282E+01  2.18502339E+00 -3.25442190E-02  2.18481807E+00
  16   16   16     Li   3   --   3.54510671E+01  2.18575237E+00 -6.29756618E-02  2.18654690E+00
  17   17   17     Li   3   --   3.47349841E+01  2.18362917E+00 -4.30183824E-02  2.18377289E+00
  18   18   18     Li   3   --   3.44996917E+01  2.18523070E+00 -6.19817567E-02  2.18349820E+00
  19   19   19     Li   3   --   3.47513549E+01  2.18588522E+00 -3.79334881E-02  2.18517847E+00
  20   20   20     Li   3   --   3.45467957E+01  2.18480570E+00 -6.39246733E-02  2.18344212E+00
  21   21   21     Li   3   --   3.44762774E+01  2.18366826E+00 -3.58654136E-02  2.18379214E+00
  22   22   22     Li   3   --   3.53230461E+01  2.18522467E+00 -1.32325674E-02  2.18576151E+00
  23   23   23     Li   3   --   3.47572295E+01  2.18420568E+00 -1.88532760E-02  2.18386685E+00
  24   24   24     Li   3   --   3.46695113E+01  2.18462649E+00 -5.68027608E-02  2.18368496E+00
  25   25   25     Li   3   --   3.27678937E+01  2.17423159E+00 -3.27035433E-02  2.17329673E+00
  26   26   26     Li   3   --   3.45967761E+01  2.18333772E+00 -3.65782509E-02  2.18341491E+00
  27   27   27     Li   3   --   3.47903520E+01  2.18402167E+00 -3.34477811E-02  2.18481171E+00
  28   28   28     Li   3   --   3.48550630E+01  2.18466552E+00 -3.59477043E-02  2.18548670E+00
  29   29   29     Li   3   --   3.46543639E+01  2.18409951E+00 -8.61661130E-02  2.18325662E+00
  30   30   30     Li   3   --   3.28398738E+01  2.17261808E+00 -2.54326737E-02  2.17242818E+00
  31   31   31     Li   3   --   3.45484741E+01  2.18286286E+00 -3.50012012E-02  2.18352943E+00
  32   32   32     Li   3   --   3.47568111E+01  2.18489974E+00 -4.87006737E-02  2.18489334E+00
  33   33   33     Li   3   --   3.49171947E+01  2.18421760E+00 -3.18704560E-02  2.18519177E+00
  34   34   34     Li   3   --   3.46168565E+01  2.18318825E+00 -4.05507567E-02  2.18360933E+00
  35   35   35     Li   3   --   3.46574616E+01  2.18496688E+00 -5.56748921E-02  2.18464585E+00
  36   36   36     Li   3   --   3.51619364E+01  2.18528216E+00 -4.80206114E-02  2.18493758E+00
  37   37   37     Li   3   --   3.47824217E+01  2.18434158E+00 -3.41408965E-02  2.18484257E+00
  38   38   38     Li   3   --   3.47795821E+01  2.18455203E+00 -3.16084898E-02  2.18524730E+00
  39   39   39     Li   3   --   3.46023464E+01  2.18332855E+00  1.87649962E-02  2.18347243E+00
  40   40   40     Li   3   --   3.47468247E+01  2.18418933E+00 -4.86150777E-02  2.18470803E+00
  41   41   41     Ti   22  --   1.08697655E+02  2.22619225E+01 -2.36591859E-01  1.15982811E+01
  42   42   42     Ti   22  --   1.09282191E+02  2.15338174E+01 -5.69631726E-01  1.16116234E+01
  43   43   43     Zr   40  --   2.32351227E+02  3.95837648E+01 -2.16670911E-01  1.26899672E+01
  44   44   44     Zr   40  --   2.32425029E+02  3.97388804E+01 -3.63450939E-01  1.26886624E+01
  45   45   45     Zr   40  --   2.30357560E+02  3.95089371E+01 -1.14561718E-01  1.26683054E+01
  46   46   46     Zr   40  --   2.28856008E+02  4.49896241E+01 -5.61517826E-01  1.26346509E+01
  47    --   --    ??   --  --   1.08752585E+00  3.17784659E-02  3.03560883E-01  3.17800466E-02
  48    --   --    ??   --  --   1.35361069E+00  4.01364652E-02  3.87216395E-01  4.01346106E-02
  49    --   --    ??   --  --   1.30647606E+00  3.46008267E-02  2.07656501E-02  3.45889499E-02
  50    --   --    ??   --  --   1.42744046E+00  3.89149622E-02  9.52219272E-01  3.89046776E-02
  51    --   --    ??   --  --   2.89961417E+00  8.50203826E-02  2.23464200E-01  8.50108794E-02
  52    --   --    ??   --  --   3.18745041E+00  9.28727595E-02  4.39905848E-01  9.28120174E-02
  53    --   --    ??   --  --   4.94233697E+01  3.89530280E-01  3.74948554E-02  3.89531039E-01
  54    --   --    ??   --  --   1.02072338E+01  8.01748163E-02  2.23128405E-03  8.01737073E-02
  55    --   --    ??   --  --   4.44540731E+01  3.47756216E-01  3.47631839E-02  3.47772935E-01
  56    --   --    ??   --  --   4.68391267E+01  3.67105755E-01  4.20886377E-02  3.67157244E-01
  57    --   --    ??   --  --   4.13258908E+01  3.23335246E-01  3.05400180E-02  3.23306469E-01
  58    --   --    ??   --  --   4.94765061E+01  3.85325434E-01  5.85386279E-02  3.85374102E-01
  59    --   --    ??   --  --   3.36594490E+01  2.63927178E-01  3.99695914E-02  2.63921621E-01
  60    --   --    ??   --  --   1.06561763E+01  8.30250931E-02 -1.79440793E-03  8.30314966E-02
  61    --   --    ??   --  --   1.03918635E+01  8.09802240E-02  4.57444786E-03  8.09924489E-02
  62    --   --    ??   --  --   5.12045528E+01  3.97154840E-01 -1.08167247E-02  3.97241692E-01
  63    --   --    ??   --  --   2.67623599E+01  2.09643273E-01  6.96820099E-03  2.09641451E-01
  64    --   --    ??   --  --   1.14712887E+01  8.94346106E-02  1.26798911E-03  8.94238687E-02
  65    --   --    ??   --  --   3.91263592E+01  3.03189777E-01  3.15695242E-02  3.03144674E-01
  66    --   --    ??   --  --   4.52405388E+01  3.51111740E-01  1.89677370E-02  3.51101075E-01
  67    --   --    ??   --  --   4.82315209E+01  3.76601116E-01  4.37570278E-02  3.76620611E-01
  68    --   --    ??   --  --   4.65197524E+01  3.65259057E-01  3.94181420E-02  3.65211513E-01
  69    --   --    ??   --  --   4.69173971E+01  3.67752396E-01  7.64283862E-02  3.67720490E-01
  70    --   --    ??   --  --   8.37933023E+00  6.53935481E-02  4.56898401E-03  6.54024401E-02
  71    --   --    ??   --  --   3.04698989E+01  2.38699951E-01  1.49115340E-02  2.38686323E-01
  72    --   --    ??   --  --   4.04693958E+01  3.15684047E-01  5.57391614E-02  3.15689912E-01
  73    --   --    ??   --  --   3.21893130E+01  2.49846926E-01  8.78921179E-03  2.49853779E-01
  74    --   --    ??   --  --   3.40197852E+01  2.64205084E-01 -3.54433232E-05  2.64172298E-01
  75    --   --    ??   --  --   2.94124933E+01  2.28625468E-01 -8.06289963E-03  2.28650403E-01
  76    --   --    ??   --  --   3.71278700E+01  2.89290397E-01  1.11237252E-02  2.89300373E-01
  77    --   --    ??   --  --   3.99311581E+01  2.94463469E-01 -1.18224833E-03  2.94424303E-01
  78    --   --    ??   --  --   1.01486416E+01  7.85961214E-02  7.37776911E-03  7.86174209E-02
  79    --   --    ??   --  --   3.73204283E+01  2.91376896E-01  2.95888519E-02  2.91334174E-01
  80    --   --    ??   --  --   3.21443998E+01  2.43242543E-01  1.25064412E-02  2.43193571E-01
  81    --   --    ??   --  --   2.04104210E+01  1.58956277E-01  2.52568664E-02  1.58991029E-01
  82    --   --    ??   --  --   8.47753151E+00  6.56417768E-02  9.72880821E-03  6.56369837E-02
  83    --   --    ??   --  --   3.88512448E+01  3.02752045E-01  1.92083454E-02  3.02682171E-01
  84    --   --    ??   --  --   4.12809581E+01  3.19992227E-01  2.46363778E-02  3.20003388E-01
  85    --   --    ??   --  --   9.77786413E+00  7.61477581E-02 -5.01079109E-02  7.61443090E-02
  86    --   --    ??   --  --   4.34560292E+01  3.38353044E-01  2.50160842E-02  3.38290679E-01
  87    --   --    ??   --  --   3.66349710E+01  2.83853555E-01 -7.49327325E-03  2.83819703E-01
  88    --   --    ??   --  --   3.21509333E+01  2.50021137E-01 -4.98118135E-02  2.49961595E-01
  89    --   --    ??   --  --   1.94878214E+00  1.53765327E-02  3.55911336E-04  1.53765808E-02
  90    --   --    ??   --  --   3.35965823E+01  2.59919087E-01 -5.55096644E-03  2.59967526E-01
  91    --   --    ??   --  --   4.19272940E+01  3.25214806E-01  1.39019862E-02  3.25193439E-01
  92    --   --    ??   --  --   3.97750612E+01  3.10534810E-01  7.74655056E-02  3.10489650E-01
  93    --   --    ??   --  --   3.91658055E+01  3.06248177E-01  1.14700922E-02  3.06237488E-01
  94    --   --    ??   --  --   4.34150869E+01  3.36821197E-01  3.97443576E-02  3.36868547E-01
  95    --   --    ??   --  --   1.19988571E+01  9.35995551E-02  9.84849696E-03  9.35883079E-02
  96    --   --    ??   --  --   3.04363415E+01  2.35923518E-01 -1.05342600E-03  2.35924879E-01
  97    --   --    ??   --  --   1.67882730E+01  1.29922243E-01  5.03973498E-03  1.29933670E-01
  98    --   --    ??   --  --   3.48824964E+01  2.71096141E-01  4.34913973E-03  2.71030394E-01
  99    --   --    ??   --  --   3.72757934E+00  2.88914829E-02  2.13170014E-02  2.88882979E-02
  100   --   --    ??   --  --   6.95455218E+00  5.39627165E-02 -3.88576629E-03  5.39598770E-02
  101   --   --    ??   --  --   2.79998795E+01  2.16288355E-01  9.60494835E-03  2.16338315E-01
  102   --   --    ??   --  --   8.62588435E+00  6.71902218E-02  1.51537327E-02  6.71771637E-02
  103   --   --    ??   --  --   3.85834922E+01  3.00017926E-01  1.51163001E-02  2.99979206E-01
  104   --   --    ??   --  --   5.89280258E+00  4.62711236E-02 -1.66071061E-04  4.62721348E-02
  105   --   --    ??   --  --   3.82984139E+01  2.97186882E-01  3.71240673E-03  2.97179582E-01
  106   --   --    ??   --  --   3.78598457E+01  2.92213156E-01  3.41042777E-03  2.92201398E-01
  107   --   --    ??   --  --   3.54343789E+01  2.74535237E-01  6.01913777E-03  2.74499307E-01
  108   --   --    ??   --  --   1.46048194E+00  1.15158412E-02  6.38180774E-05  1.15161916E-02
  109   --   --    ??   --  --   2.52842355E+01  1.95777266E-01  7.50012979E-03  1.95729858E-01
  110   --   --    ??   --  --   3.69209583E+01  2.86521675E-01 -5.76953804E-03  2.86510945E-01
  111   --   --    ??   --  --   3.71699524E-01  2.92946152E-03  1.04892431E-06  2.92946600E-03
  112   --   --    ??   --  --   6.42493986E+00  5.00301998E-02  7.36221155E-03  5.00281384E-02
  113   --   --    ??   --  --   3.23552600E+01  2.51821824E-01  7.50543377E-03  2.51815650E-01
  114   --   --    ??   --  --   1.11534532E+00  8.78567937E-03 -2.79953357E-05  8.78569888E-03
  115   --   --    ??   --  --   2.47484207E+00  1.94967929E-02 -5.22197199E-04  1.94952851E-02
  116   --   --    ??   --  --   2.52724298E+01  1.94971929E-01  7.48849888E-03  1.94984901E-01
  117   --   --    ??   --  --   4.04176149E+01  3.14930911E-01  3.71270851E-02  3.14941843E-01
  118   --   --    ??   --  --   3.71249267E+01  2.87577644E-01  5.86534338E-03  2.87607425E-01
  119   --   --    ??   --  --   7.64281621E+00  6.03372394E-02 -6.65510661E-04  6.03308072E-02
  120   --   --    ??   --  --   3.35122031E+01  2.59852498E-01 -3.63673977E-02  2.59829104E-01
  121   --   --    ??   --  --   3.35907839E+01  2.61193908E-01 -5.75228376E-03  2.61147659E-01
  122   --   --    ??   --  --   1.90690546E+00  1.50218866E-02 -3.88753956E-04  1.50205136E-02
  123   --   --    ??   --  --   2.73648921E+01  2.08780836E-01  8.77608657E-03  2.08795364E-01
  124   --   --    ??   --  --   2.67589761E+00  2.12089089E-02 -5.32446648E-05  2.12108009E-02
  125   --   --    ??   --  --   1.67960560E+00  1.32339262E-02 -4.37658219E-03  1.32327616E-02
  126   --   --    ??   --  --   2.35542611E+00  1.85343415E-02  5.33833669E-04  1.85328616E-02
  127   --   --    ??   --  --   1.96251871E+00  1.54569879E-02  1.53289407E-03  1.54557028E-02
  128   --   --    ??   --  --   3.66893847E+01  2.85964283E-01 -3.85232307E-03  2.85902865E-01
  129   --   --    ??   --  --   4.13775146E+01  3.20618791E-01  8.75707869E-03  3.20694537E-01
  130   --   --    ??   --  --   2.84897006E+01  2.20875549E-01  8.23255595E-03  2.20838267E-01
  131   --   --    ??   --  --   6.11374909E-01  4.83342039E-03 -1.56705422E-04  4.83380370E-03
  132   --   --    ??   --  --   3.10229660E-01  2.43600417E-03 -1.29153044E-04  2.43580722E-03
  133   --   --    ??   --  --   4.11304926E+01  3.20337628E-01 -1.34847024E-03  3.20369577E-01
  134   --   --    ??   --  --   3.41089376E+00  2.65131067E-02 -2.67276695E-03  2.65098545E-02
  135   --   --    ??   --  --   3.94531712E+00  3.04405214E-02  1.07166314E-02  3.04464488E-02
  136   --   --    ??   --  --   7.06533219E+00  5.46875130E-02  1.40690526E-02  5.46734630E-02
  137   --   --    ??   --  --   9.72708895E-01  7.67653659E-03  4.02963079E-06  7.67717239E-03
  138   --   --    ??   --  --   2.88849690E+01  2.23991717E-01  3.07705527E-03  2.24024416E-01
  139   --   --    ??   --  --   7.91677072E+00  6.16376023E-02  4.49757197E-02  6.16279597E-02
  140   --   --    ??   --  --   3.29898168E+01  2.56016691E-01  2.20960152E-02  2.56079915E-01
  141   --   --    ??   --  --   2.80192808E+00  2.19640665E-02 -1.70193479E-03  2.19640321E-02
  142   --   --    ??   --  --   3.85553132E+01  2.98270494E-01  1.00999602E-01  2.98264468E-01
  143   --   --    ??   --  --   3.95320100E+01  3.06925500E-01  1.32248669E-02  3.06910985E-01
  144   --   --    ??   --  --   7.11608303E+00  5.59345050E-02 -7.93461293E-03  5.59403915E-02
  145   --   --    ??   --  --   2.73147736E+01  2.10881810E-01  1.92809021E-02  2.10887908E-01
  146   --   --    ??   --  --   4.03754321E+01  3.12166175E-01 -6.22780469E-04  3.12161270E-01
  147   --   --    ??   --  --   2.23015449E+00  1.74913126E-02 -3.78687512E-04  1.74912536E-02
  148   --   --    ??   --  --   1.52410400E+01  1.18203548E-01  2.48387546E-03  1.18232348E-01
  149   --   --    ??   --  --   5.68431312E+01  4.16515733E-01  8.82537068E-03  4.16439451E-01
  150   --   --    ??   --  --   3.35792097E+00  2.63067112E-02  2.72105444E-04  2.63108877E-02
  151   --   --    ??   --  --   6.89062288E+00  5.33766414E-02  2.14809798E-03  5.33697500E-02
  152   --   --    ??   --  --   3.41872385E+01  2.65607697E-01 -3.81820067E-04  2.65605108E-01
  153   --   --    ??   --  --   2.32858769E+00  1.82680273E-02 -1.48535987E-04  1.82666096E-02
  154   --   --    ??   --  --   2.23175099E+00  1.74900272E-02  5.61743635E-04  1.74927703E-02
  155   --   --    ??   --  --   3.82223968E+00  3.00008210E-02 -3.66214768E-04  3.00014577E-02
  156   --   --    ??   --  --   2.75704264E+00  2.15889509E-02 -7.21195891E-04  2.15925963E-02
  157   --   --    ??   --  --   3.24019798E+00  2.54416076E-02 -1.41216472E-04  2.54420638E-02
  158   --   --    ??   --  --   4.47694121E+00  3.51843416E-02  9.07365070E-04  3.51854469E-02
  159   --   --    ??   --  --   6.02970004E+00  4.71349199E-02 -3.19198492E-03  4.71267541E-02
  160   --   --    ??   --  --   3.11168558E+01  2.41232427E-01  1.62299389E-02  2.41230686E-01
  161   --   --    ??   --  --   3.07215207E+00  2.40350440E-02 -1.84410915E-06  2.40314300E-02
  162   --   --    ??   --  --   1.49949908E+00  1.17607951E-02  5.87232928E-04  1.17598180E-02
  163   --   --    ??   --  --   1.93152113E+00  1.51529708E-02 -5.00275993E-05  1.51517599E-02
  164   --   --    ??   --  --   3.69090358E+00  2.87617872E-02 -2.04875164E-04  2.87671060E-02
  165   --   --    ??   --  --   8.51875356E-01  6.68284027E-03  3.83226887E-05  6.68295981E-03
  166   --   --    ??   --  --   7.25089255E+00  5.61261623E-02  2.40690542E-03  5.61194572E-02
  167   --   --    ??   --  --   3.10158732E+00  2.43118490E-02  1.41005114E-02  2.43119844E-02
  168   --   --    ??   --  --   1.71474382E+00  1.34412459E-02  6.02679811E-04  1.34414440E-02
  169   --   --    ??   --  --   3.55656341E-01  2.78896914E-03  8.64051945E-05  2.78894837E-03
  170   --   --    ??   --  --   6.55786712E+00  5.05589677E-02  8.98539757E-04  5.05696805E-02
  171   --   --    ??   --  --   2.45538393E+00  1.92659482E-02  4.73303686E-04  1.92644261E-02
  172   --   --    ??   --  --   1.99257685E+00  1.56199481E-02  2.21344104E-03  1.56202114E-02
  173   --   --    ??   --  --   1.06838302E+00  8.38724889E-03  4.50574269E-06  8.38661571E-03
  174   --   --    ??   --  --   1.51763797E+00  1.19133875E-02 -7.83284135E-05  1.19124583E-02
  175   --   --    ??   --  --   5.87565348E+00  4.57690060E-02  5.22221243E-03  4.57778314E-02
  176   --   --    ??   --  --   7.11274265E+00  5.51438351E-02 -1.83616099E-04  5.51437898E-02
  177   --   --    ??   --  --   2.60160658E-01  2.04094802E-03 -7.37833845E-05  2.04095778E-03
  178   --   --    ??   --  --   3.87890632E+01  3.01224895E-01  3.09921326E-02  3.01266835E-01
  179   --   --    ??   --  --   9.70239488E-01  7.57077460E-03  2.12185571E-04  7.57221271E-03
  180   --   --    ??   --  --   2.46501961E+01  1.90134506E-01  1.09092604E-02  1.90149905E-01
  181   --   --    ??   --  --   4.33250703E+01  3.14592243E-01 -8.28832074E-03  3.14573795E-01
  182   --   --    ??   --  --   2.35396389E+00  1.84517244E-02  2.16306236E-03  1.84519469E-02
  183   --   --    ??   --  --   1.10880284E+00  8.69231166E-03  1.21488627E-03  8.69244000E-03
  184   --   --    ??   --  --   7.46781993E+00  5.75063295E-02  9.74034217E-03  5.75088593E-02
  185   --   --    ??   --  --   6.64626187E+00  5.17372375E-02  7.09778972E-03  5.17336122E-02
  186   --   --    ??   --  --   2.61928621E+01  2.01626472E-01 -1.57049849E-03  2.01598125E-01
  187   --   --    ??   --  --   1.18276880E+00  9.27568712E-03  8.45568386E-04  9.27594700E-03
  188   --   --    ??   --  --   7.43146602E-01  5.79993473E-03  2.18438917E-03  5.79940801E-03
  189   --   --    ??   --  --   6.94621753E+00  5.39380325E-02  5.32790184E-03  5.39379215E-02
  190   --   --    ??   --  --   2.05331792E+00  1.60578522E-02 -1.16580995E-03  1.60554605E-02
  191   --   --    ??   --  --   3.20585527E+01  2.47857188E-01  3.15113089E-02  2.47914800E-01
  192   --   --    ??   --  --   4.89014934E+00  3.80708605E-02 -6.86176174E-03  3.80751444E-02
  193   --   --    ??   --  --   3.63582155E+00  2.82337625E-02 -5.91273369E-03  2.82361638E-02
  194   --   --    ??   --  --   2.91499427E+01  2.24777391E-01  2.06299048E-03  2.24769552E-01
  195   --   --    ??   --  --   7.05847501E+00  5.45547877E-02  6.12107109E-03  5.45530341E-02
  196   --   --    ??   --  --   2.91536686E+00  2.28487043E-02  7.41682130E-04  2.28454673E-02
  197   --   --    ??   --  --   7.68387189E-01  6.02023146E-03  1.56138445E-04  6.01934583E-03
  198   --   --    ??   --  --   1.58815188E+00  1.24304970E-02  6.18406998E-05  1.24287736E-02
  199   --   --    ??   --  --   8.11971650E+00  6.35452167E-02 -3.05215431E-03  6.35447463E-02
  200   --   --    ??   --  --   1.75952688E+00  1.38577951E-02 -1.02259022E-04  1.38566623E-02
  201   --   --    ??   --  --   3.70443175E+00  2.88533495E-02 -1.30576642E-03  2.88462194E-02
  202   --   --    ??   --  --   1.61095703E+00  1.26084668E-02  1.31752733E-03  1.26066116E-02
  203   --   --    ??   --  --   6.49672594E+00  5.04854562E-02  4.91792415E-03  5.04882367E-02
  204   --   --    ??   --  --   6.85785793E+00  5.31568154E-02  2.36374102E-03  5.31414463E-02
  205   --   --    ??   --  --   5.61588055E+01  4.15015471E-01  3.40778738E-02  4.15040501E-01
  206   --   --    ??   --  --   2.30083895E+01  1.77675618E-01  7.37370605E-03  1.77693264E-01
  207   --   --    ??   --  --   6.68952825E+00  5.18651263E-02  1.57213176E-03  5.18661198E-02
  208   --   --    ??   --  --   1.00900441E+00  7.92594406E-03 -4.46797004E-05  7.92620185E-03
  209   --   --    ??   --  --   1.31011144E+00  1.02386865E-02  3.57664091E-04  1.02388039E-02
  210   --   --    ??   --  --   1.90699315E+01  1.46973226E-01  2.03529833E-02  1.46967008E-01
  211   --   --    ??   --  --   4.98042820E+00  3.90438169E-02 -6.91903485E-02  3.90359973E-02
  212   --   --    ??   --  --   5.01458135E+00  3.92986283E-02  2.09873714E-03  3.92932388E-02
  213   --   --    ??   --  --   9.51751877E-01  7.47245995E-03 -4.91408048E-05  7.47183772E-03
  214   --   --    ??   --  --   3.05099309E+01  2.34746643E-01  1.13869958E-03  2.34752295E-01
  215   --   --    ??   --  --   3.53356465E+00  2.74885133E-02  3.33662550E-04  2.74915435E-02
  216   --   --    ??   --  --   5.63558637E+00  4.37460114E-02  1.63814187E-02  4.37480686E-02
  217   --   --    ??   --  --   1.08107492E+00  8.47368011E-03  4.46932141E-04  8.47366902E-03
  218   --   --    ??   --  --   1.69474948E+00  1.32427043E-02 -1.58418439E-03  1.32431758E-02
  219   --   --    ??   --  --   6.37731831E+00  4.91166222E-02 -2.19779064E-03  4.91176234E-02
  220   --   --    ??   --  --   6.06222425E+00  4.69498815E-02  2.08514574E-03  4.69583771E-02
  221   --   --    ??   --  --   4.83238939E+00  3.74683845E-02 -1.03573855E-03  3.74621976E-02
  222   --   --    ??   --  --   6.29063608E+00  4.87018882E-02  1.51858221E-04  4.87008854E-02
  223   --   --    ??   --  --   2.68038317E+00  2.08615039E-02  5.73244739E-04  2.08636550E-02
  224   --   --    ??   --  --   8.75711051E+00  6.80264962E-02 -3.59711275E-04  6.80183722E-02
  225   --   --    ??   --  --   1.99945793E+00  1.55717001E-02 -1.34114884E-03  1.55677243E-02
  226   --   --    ??   --  --   3.33795272E+00  2.59448505E-02  2.30129678E-03  2.59436321E-02
  227   --   --    ??   --  --   1.31650266E+00  1.02824732E-02 -8.53853591E-04  1.02828010E-02
  228   --   --    ??   --  --   4.92946568E+01  3.78713783E-01  7.65279055E-03  3.78669973E-01
  229   --   --    ??   --  --   1.65825123E+00  1.29372855E-02  1.77426318E-04  1.29371475E-02
  230   --   --    ??   --  --   6.81370490E+00  5.27240882E-02  1.44876523E-03  5.27225636E-02
  231   --   --    ??   --  --   3.51069562E+01  2.68884843E-01 -1.54774695E-02  2.68846931E-01
  232   --   --    ??   --  --   6.07643253E-01  4.80539729E-03 -2.74108701E-02  4.80533997E-03
  233   --   --    ??   --  --   1.51023352E+00  1.17870022E-02 -2.12641983E-04  1.17873727E-02
  234   --   --    ??   --  --   7.12970501E+00  5.46234476E-02  1.01255196E-04  5.46272605E-02
  235   --   --    ??   --  --   1.90585776E+00  1.48649234E-02 -4.69177678E-04  1.48649064E-02
  236   --   --    ??   --  --   1.77448077E+00  1.38370777E-02 -1.05989181E-03  1.38369985E-02
  237   --   --    ??   --  --   2.34289519E+00  1.82344656E-02  5.77306204E-03  1.82302872E-02
  238   --   --    ??   --  --   1.91496558E+00  1.49179557E-02 -5.46795031E-04  1.49179029E-02
  239   --   --    ??   --  --   7.06479617E-01  5.51938596E-03 -6.58239643E-05  5.51901626E-03
  240   --   --    ??   --  --   2.45478850E+00  1.90096140E-02 -5.71398406E-04  1.90073248E-02
  241   --   --    ??   --  --   4.37617608E-01  3.41167682E-03 -4.02908858E-04  3.41077836E-03
  242   --   --    ??   --  --   2.55620490E+00  1.98927450E-02  2.54217402E-04  1.98950790E-02
  243   --   --    ??   --  --   2.15470016E+00  1.67871502E-02 -6.34591113E-04  1.67828138E-02
  244   --   --    ??   --  --   2.51742380E+01  1.82706661E-01 -4.25385469E-04  1.82671181E-01
  245   --   --    ??   --  --   6.64416973E+00  5.19099304E-02  9.32586877E-03  5.19110229E-02
  246   --   --    ??   --  --   8.36764639E-01  6.51585160E-03  8.00420747E-06  6.51585158E-03
  247   --   --    ??   --  --   1.94482730E+00  1.51081683E-02  2.33562540E-04  1.51053458E-02
  248   --   --    ??   --  --   3.84127009E-01  2.99380955E-03 -3.47307135E-04  2.99303636E-03
  249   --   --    ??   --  --   5.58711570E-01  4.36036863E-03  2.38098657E-04  4.36050006E-03
  250   --   --    ??   --  --   3.44181023E+00  2.68189147E-02 -7.50723420E-03  2.68122693E-02
  251   --   --    ??   --  --   2.37702673E+00  1.84945077E-02  1.88850050E-03  1.84965388E-02
  252   --   --    ??   --  --   5.22300244E+00  4.02667449E-02 -1.48078284E-02  4.02727233E-02
  253   --   --    ??   --  --   2.02461652E+00  1.57368593E-02 -2.36334716E-03  1.57368949E-02
  254   --   --    ??   --  --   2.50402268E+01  1.92138086E-01 -5.22526374E-03  1.92148690E-01
  255   --   --    ??   --  --   8.82818515E-01  6.85432574E-03  3.96177159E-05  6.85516950E-03
  256   --   --    ??   --  --   2.27265726E+00  1.76821513E-02 -1.49144171E-04  1.76840432E-02
  257   --   --    ??   --  --   2.31924921E+00  1.80344337E-02 -3.67279163E-04  1.80324271E-02
  258   --   --    ??   --  --   3.38402798E-01  2.63962482E-03 -9.99756828E-05  2.63969815E-03
  259   --   --    ??   --  --   1.76727609E+01  1.35755827E-01 -3.62661103E-03  1.35764928E-01
  260   --   --    ??   --  --   1.89631335E+00  1.47619822E-02  2.12104494E-03  1.47591982E-02
  261   --   --    ??   --  --   3.95049683E+00  3.06852471E-02 -1.63238911E-03  3.06890073E-02
  262   --   --    ??   --  --   1.63991995E+00  1.27630841E-02 -6.02048374E-03  1.27606872E-02
  263   --   --    ??   --  --   5.72839963E+00  4.45858731E-02  6.28744474E-03  4.45740620E-02
  264   --   --    ??   --  --   3.12650530E+00  2.44496324E-02  1.99860700E-02  2.44431492E-02
  265   --   --    ??   --  --   2.10177997E+00  1.63771581E-02  2.45009155E-03  1.63726706E-02
  266   --   --    ??   --  --   1.35588140E+00  1.05682397E-02  1.55889034E-04  1.05692140E-02
  267   --   --    ??   --  --   2.74263696E+00  2.12779091E-02  2.66482635E-03  2.12743583E-02
  268   --   --    ??   --  --   1.45736423E+00  1.13614841E-02 -8.86042468E-04  1.13586175E-02
  269   --   --    ??   --  --   3.75475911E+00  2.92929041E-02 -6.11256968E-04  2.92916393E-02
  270   --   --    ??   --  --   1.70044285E+00  1.32316719E-02 -1.88462040E-04  1.32331125E-02
  271   --   --    ??   --  --   5.67693695E+00  4.43683608E-02  1.00121695E-03  4.43547526E-02
  272   --   --    ??   --  --   3.02753458E+00  2.35160194E-02 -6.95831917E-04  2.35131031E-02
  273   --   --    ??   --  --   5.70810570E+00  4.39948408E-02  3.11873648E-03  4.40011254E-02
  274   --   --    ??   --  --   6.96370583E+00  5.42730172E-02  1.52151923E-04  5.42770738E-02
  275   --   --    ??   --  --   4.30592213E-01  3.35319104E-03  5.86638386E-05  3.35256310E-03
  276   --   --    ??   --  --   1.69495592E+00  1.31980460E-02  4.72619225E-04  1.31948812E-02
  277   --   --    ??   --  --   6.93243878E-01  5.39678334E-03 -3.85353018E-05  5.39740467E-03
  278   --   --    ??   --  --   1.56895278E+00  1.22186719E-02  1.92734533E-04  1.22198403E-02
  279   --   --    ??   --  --   3.55046948E+00  2.74966072E-02  4.35206185E-04  2.74981314E-02
  280   --   --    ??   --  --   9.67199326E-01  7.45871164E-03  7.29536730E-03  7.45848952E-03
  281   --   --    ??   --  --   3.83705761E-01  2.98472036E-03  1.10274228E-03  2.98401946E-03
  282   --   --    ??   --  --   2.21405645E+00  1.71968075E-02 -9.20731867E-04  1.71970641E-02
  283   --   --    ??   --  --   1.74171906E+00  1.35615974E-02 -3.43430602E-04  1.35582355E-02
  284   --   --    ??   --  --   1.12688706E+00  8.78123574E-03  6.06106051E-04  8.77909567E-03
  285   --   --    ??   --  --   2.96183547E+00  2.29992409E-02 -7.17571738E-05  2.29995865E-02
  286   --   --    ??   --  --   1.70567832E+00  1.32786073E-02 -1.96155001E-03  1.32799447E-02
  287   --   --    ??   --  --   3.27613591E+00  2.54479426E-02  2.70453695E-04  2.54481858E-02
  288   --   --    ??   --  --   1.39744461E+00  1.08849226E-02  1.72496014E-03  1.08859676E-02
  289   --   --    ??   --  --   1.27658663E+00  9.91547053E-03 -1.47703116E-04  9.91675997E-03
  290   --   --    ??   --  --   8.06080443E-01  6.27244689E-03  3.46840700E-04  6.27092836E-03
  291   --   --    ??   --  --   3.13956259E+00  2.43741621E-02 -4.22812483E-03  2.43745504E-02
  292   --   --    ??   --  --   4.69526007E-01  3.65602796E-03 -5.81484540E-05  3.65638262E-03
  293   --   --    ??   --  --   5.23220546E+00  4.03694748E-02 -4.22083658E-03  4.03739207E-02
  294   --   --    ??   --  --   3.94056710E-01  3.06424127E-03 -2.31596079E-04  3.06461379E-03
  295   --   --    ??   --  --   3.05723634E+00  2.36799569E-02 -7.94703938E-05  2.36851985E-02
  296   --   --    ??   --  --   1.06038354E+00  8.15759943E-03  8.47749097E-03  8.15693561E-03
  297   --   --    ??   --  --   7.35140528E-01  5.71415174E-03 -1.32124310E-03  5.71423393E-03
  298   --   --    ??   --  --   4.49678146E+00  3.48728765E-02 -7.25599038E-03  3.48693495E-02
  299   --   --    ??   --  --   3.00314475E+00  2.33196118E-02  1.60854810E-03  2.33196380E-02
  300   --   --    ??   --  --   7.66017365E+00  5.95969401E-02 -3.51057625E-04  5.95976255E-02
  301   --   --    ??   --  --   2.17152519E+00  1.69069344E-02  2.02281872E-02  1.69084315E-02
  302   --   --    ??   --  --   3.59348437E-01  2.79255460E-03 -4.82909549E-05  2.79262756E-03
  303   --   --    ??   --  --   3.59696020E-01  2.79281059E-03  2.84020328E-03  2.79244802E-03
  304   --   --    ??   --  --   3.66220289E-01  2.83300633E-03  1.60459831E-03  2.83296696E-03
  305   --   --    ??   --  --   7.87296866E-01  6.12064928E-03  2.18241550E-04  6.12076896E-03
  306   --   --    ??   --  --   4.37704512E-01  3.38894953E-03  3.75311991E-04  3.38861527E-03
  307   --   --    ??   --  --   9.55467833E-01  7.33661442E-03  8.56774146E-03  7.33475669E-03
  308   --   --    ??   --  --   9.80803481E-01  7.56631294E-03  8.83660661E-03  7.56597247E-03
  309   --   --    ??   --  --   5.21065051E-01  4.04476383E-03  1.84279321E-03  4.04511409E-03
  310   --   --    ??   --  --   2.19872557E+00  1.70486946E-02 -1.06169467E-03  1.70476110E-02
  311   --   --    ??   --  --   4.95892056E-01  3.84565976E-03 -1.33720570E-04  3.84565098E-03
  312   --   --    ??   --  --   1.47873741E+00  1.15214058E-02  3.23950212E-03  1.15224674E-02
  313   --   --    ??   --  --   3.26324774E+00  2.52841959E-02  9.39602952E-04  2.52839032E-02
  314   --   --    ??   --  --   1.89712079E+00  1.48433862E-02  5.89638220E-03  1.48445643E-02
  315   --   --    ??   --  --   2.16319671E-01  1.67756312E-03  9.32474575E-04  1.67730208E-03
  316   --   --    ??   --  --   2.24967227E+00  1.73939807E-02  2.01494119E-03  1.73916779E-02
  317   --   --    ??   --  --   2.27786047E+00  1.76545136E-02  2.97549031E-03  1.76533361E-02
  318   --   --    ??   --  --   1.22131658E+00  9.49235137E-03 -6.20231808E-05  9.49051148E-03
  319   --   --    ??   --  --   7.71957679E-01  5.96790886E-03  6.79891770E-03  5.96829835E-03
  320   --   --    ??   --  --   1.62536261E+00  1.25718910E-02  1.58382127E-04  1.25742249E-02
  321   --   --    ??   --  --   5.00626922E-01  3.88930030E-03 -1.86790821E-05  3.88940329E-03
  322   --   --    ??   --  --   5.61032341E+00  4.33509381E-02  3.09257560E-03  4.33503070E-02
  323   --   --    ??   --  --   3.92665952E-01  3.03461919E-03  7.90611238E-04  3.03469314E-03
  324   --   --    ??   --  --   1.71609036E+00  1.34310572E-02  5.55593643E-03  1.34322315E-02
  325   --   --    ??   --  --   1.19280431E+00  9.19483225E-03  1.22949778E-02  9.19502945E-03
  326   --   --    ??   --  --   1.67023495E+00  1.29756550E-02  2.12699791E-04  1.29731058E-02
  327   --   --    ??   --  --   7.20001909E+00  5.51155800E-02  2.59649117E-04  5.51083252E-02
  328   --   --    ??   --  --   1.96610034E+00  1.52591145E-02 -8.20635971E-04  1.52585589E-02
  329   --   --    ??   --  --   5.58187113E-01  4.31439032E-03 -1.17432933E-03  4.31443672E-03
  330   --   --    ??   --  --   1.16572195E-01  9.06319534E-04  1.46108048E-05  9.06397025E-04
  331   --   --    ??   --  --   2.59103080E+00  2.00385405E-02 -8.87222612E-05  2.00429186E-02
  332   --   --    ??   --  --   1.13355439E+00  8.81336647E-03 -9.62867144E-04  8.81175301E-03
  333   --   --    ??   --  --   5.38493708E+00  4.19028102E-02 -1.24537981E-03  4.19041803E-02
  334   --   --    ??   --  --   1.25516060E+00  9.74685907E-03 -4.71313588E-04  9.74648646E-03
  335   --   --    ??   --  --   1.40311964E+00  1.09200701E-02  9.73137451E-04  1.09180038E-02
  336   --   --    ??   --  --   1.64462631E+00  1.27880989E-02  1.01546854E-03  1.27876631E-02
  337   --   --    ??   --  --   8.14268428E-01  6.26995615E-03  1.71298422E-03  6.26874559E-03
  338   --   --    ??   --  --   1.82014861E+00  1.41034714E-02  2.92129890E-04  1.41059876E-02
  339   --   --    ??   --  --   1.82202560E+00  1.41179741E-02  7.91265141E-04  1.41175473E-02
  340   --   --    ??   --  --   1.90423113E+00  1.48193449E-02 -1.64178913E-03  1.48189168E-02
  341   --   --    ??   --  --   2.08783837E+00  1.62166164E-02  3.80533487E-03  1.62160406E-02
  342   --   --    ??   --  --   1.01026243E+00  7.87831996E-03 -1.09745045E-03  7.87890522E-03
  343   --   --    ??   --  --   1.00074279E+00  7.71735585E-03  7.09951733E-03  7.71638574E-03
  344   --   --    ??   --  --   2.47975189E+00  1.91972459E-02 -1.45271934E-03  1.91947180E-02
  345   --   --    ??   --  --   2.52839357E+00  1.96344181E-02  3.67156945E-04  1.96337676E-02
  346   --   --    ??   --  --   3.26374812E+00  2.52525455E-02 -2.04209624E-04  2.52527707E-02
  347   --   --    ??   --  --   1.01119747E+00  7.88302804E-03 -1.10987209E-03  7.88362363E-03
  348   --   --    ??   --  --   7.70213633E-01  5.98347919E-03 -2.09440422E-04  5.98352004E-03
  349   --   --    ??   --  --   4.33961492E-01  3.38367218E-03  2.15710051E-04  3.38397010E-03
  350   --   --    ??   --  --   4.83772372E+00  3.58161503E-02  5.00248390E-03  3.58123340E-02
  351   --   --    ??   --  --   4.15850304E+00  3.22184868E-02  1.59286392E-02  3.22136427E-02
  352   --   --    ??   --  --   3.21221553E-01  2.50145641E-03  2.72098372E-03  2.50168263E-03
  353   --   --    ??   --  --   6.76801142E-01  5.25536608E-03  3.71314498E-04  5.25540714E-03
  354   --   --    ??   --  --   1.84455090E+00  1.43087368E-02  1.69238611E-04  1.43087223E-02
  355   --   --    ??   --  --   1.51187332E+00  1.17325629E-02 -9.65752599E-05  1.17324790E-02
  356   --   --    ??   --  --   2.91793128E+00  2.25557213E-02  1.21536002E-02  2.25550415E-02
  357   --   --    ??   --  --   1.37784898E+00  1.06986476E-02  1.90622538E-04  1.06979246E-02
  358   --   --    ??   --  --   2.58808215E+00  2.01784031E-02 -6.85519601E-05  2.01804957E-02
  359   --   --    ??   --  --   1.47008882E+00  1.13581896E-02  1.07792667E-04  1.13582020E-02
  360   --   --    ??   --  --   1.52265943E+00  1.18180113E-02 -6.25307001E-04  1.18179313E-02
  361   --   --    ??   --  --   1.11611872E+00  8.64462260E-03 -1.99342085E-02  8.64521955E-03
  362   --   --    ??   --  --   1.03142449E+00  8.03983746E-03 -1.95147470E-04  8.04064827E-03
  363   --   --    ??   --  --   2.10320863E+00  1.63330896E-02 -2.68882948E-04  1.63319683E-02
  364   --   --    ??   --  --   1.61378656E+00  1.25225535E-02 -8.76646138E-04  1.25217773E-02
  365   --   --    ??   --  --   1.71042214E+00  1.32699194E-02  1.54642766E-04  1.32684019E-02
  366   --   --    ??   --  --   1.79224524E+00  1.39011527E-02  1.79860733E-04  1.38997088E-02
  367   --   --    ??   --  --   5.45277996E-01  4.18971808E-03  1.15052974E-02  4.18975919E-03
  368   --   --    ??   --  --   5.07662122E-01  3.92155099E-03 -6.90141488E-04  3.92140158E-03
  369   --   --    ??   --  --   1.50418836E+00  1.16821868E-02  9.33618721E-05  1.16835200E-02
  370   --   --    ??   --  --   5.17407183E-01  3.99418074E-03 -6.19848818E-04  3.99374743E-03
  371   --   --    ??   --  --   8.34272537E-01  6.42001538E-03 -2.11715353E-04  6.42093598E-03
  372   --   --    ??   --  --   5.57280875E-01  4.32347150E-03 -3.00077787E-05  4.32297306E-03
  373   --   --    ??   --  --   1.05223027E+00  8.17671096E-03 -8.92223996E-06  8.17535560E-03
  374   --   --    ??   --  --   4.18548006E-01  3.23954869E-03 -2.88015841E-03  3.23914559E-03
  375   --   --    ??   --  --   1.27427149E+00  9.89406740E-03 -3.12512075E-03  9.89370361E-03
  376   --   --    ??   --  --   4.90300212E+00  3.78616888E-02 -5.26330410E-04  3.78505293E-02
  377   --   --    ??   --  --   1.29422307E+00  1.00045328E-02  1.74522676E-03  1.00045419E-02
  378   --   --    ??   --  --   1.29286696E+00  1.00384280E-02  3.15371127E-03  1.00382161E-02
  379   --   --    ??   --  --   2.65237869E+00  2.05434574E-02 -3.11670134E-04  2.05408801E-02
  380   --   --    ??   --  --   6.61058175E-02  5.12024494E-04 -3.53927083E-05  5.11989117E-04
  381   --   --    ??   --  --   6.74307566E-01  5.23450332E-03  8.90068110E-05  5.23478850E-03
  382   --   --    ??   --  --   6.65568246E+00  5.11103505E-02  8.73969338E-03  5.11131713E-02
  383   --   --    ??   --  --   2.71206984E+00  2.11284815E-02 -8.19347852E-04  2.11279520E-02
  384   --   --    ??   --  --   1.64165332E+00  1.28092917E-02 -2.27716327E-03  1.28067362E-02
  385   --   --    ??   --  --   2.33385103E+00  1.80559118E-02 -1.14586783E-05  1.80598464E-02
  386   --   --    ??   --  --   9.13515441E-01  7.10857019E-03 -3.56133992E-03  7.10910495E-03
  387   --   --    ??   --  --   5.67267507E+00  4.16037786E-02  7.27698628E-03  4.16013164E-02
  388   --   --    ??   --  --   1.03325107E+00  7.94265682E-03  2.02355686E-02  7.94237019E-03
  389   --   --    ??   --  --   8.33222072E-01  6.38525869E-03  9.47112287E-03  6.38660885E-03
  390   --   --    ??   --  --   2.83719454E+00  2.18818385E-02  4.31651359E-04  2.18841396E-02
  391   --   --    ??   --  --   1.06462239E+00  8.15661960E-03  2.00515387E-02  8.15844335E-03
  392   --   --    ??   --  --   6.85523931E-01  5.29912420E-03  3.15693361E-03  5.29775345E-03
  393   --   --    ??   --  --   1.89876895E+00  1.47106764E-02  1.57157988E-03  1.47075723E-02
  394   --   --    ??   --  --   2.94824369E+00  2.27335185E-02  3.72647518E-03  2.27337617E-02
  395   --   --    ??   --  --   1.77638953E+00  1.37301765E-02  5.31717976E-03  1.37331842E-02
  396   --   --    ??   --  --   6.36994105E+00  4.86007589E-02  1.30630604E-02  4.85940617E-02
  397   --   --    ??   --  --   2.94761063E+00  2.27473733E-02 -1.08254121E-02  2.27482965E-02
  398   --   --    ??   --  --   1.73801143E+00  1.35141736E-02  6.33199839E-04  1.35138237E-02
  399   --   --    ??   --  --   1.46087439E+00  1.13254408E-02 -8.89015377E-05  1.13230143E-02
  400   --   --    ??   --  --   7.12028495E-01  5.53583725E-03  2.74138882E-03  5.53623585E-03
  401   --   --    ??   --  --   7.47480417E-01  5.79561474E-03  4.06585511E-04  5.79619308E-03
  402   --   --    ??   --  --   3.39703430E-01  2.62559877E-03  3.11098006E-05  2.62557715E-03
  403   --   --    ??   --  --   2.20897316E+00  1.70839988E-02  3.19463964E-04  1.70817235E-02
  404   --   --    ??   --  --   8.96917389E-01  6.98254120E-03 -1.02770034E-04  6.98235200E-03
  405   --   --    ??   --  --   3.65653451E+00  2.70389153E-02  3.87814397E-03  2.70360682E-02
  406   --   --    ??   --  --   2.56036079E+00  1.97408303E-02 -1.57720816E-04  1.97380533E-02
  407   --   --    ??   --  --   1.83649061E+00  1.41802969E-02 -1.28439154E-02  1.41783671E-02
  408   --   --    ??   --  --   1.99560194E+00  1.54261847E-02 -4.42431755E-05  1.54296995E-02
  409   --   --    ??   --  --   3.89215147E-01  2.99857069E-03  1.64140943E-03  2.99877520E-03
  410   --   --    ??   --  --   4.68224375E+00  3.63647669E-02  1.71383992E-04  3.63713500E-02
  411   --   --    ??   --  --   2.46044942E+00  1.89859596E-02  1.30729979E-03  1.89833874E-02
  412   --   --    ??   --  --   3.36708170E+00  2.60285200E-02 -2.65607749E-04  2.60262070E-02
  413   --   --    ??   --  --   8.06552478E-01  6.20170612E-03  2.07929316E-02  6.20151607E-03
  414   --   --    ??   --  --   6.47271136E-01  4.99228836E-03  1.08525869E-04  4.99160845E-03
  415   --   --    ??   --  --   1.21004630E+00  9.37841599E-03 -1.33450114E-04  9.37640389E-03
  416   --   --    ??   --  --   6.08235368E-01  4.69668317E-03 -1.27601461E-03  4.69604055E-03
  417   --   --    ??   --  --   5.90770343E-01  4.54386552E-03  8.13888664E-03  4.54261610E-03
  418   --   --    ??   --  --   4.67832653E-01  3.63085554E-03 -1.47769131E-03  3.63101341E-03
  419   --   --    ??   --  --   6.04713047E-01  4.68697118E-03  1.19146222E-04  4.68598951E-03
  420   --   --    ??   --  --   2.75321910E+00  2.13023819E-02  7.42428154E-04  2.13049940E-02
  421   --   --    ??   --  --   9.14278616E-01  7.10698829E-03  4.22183085E-04  7.10535267E-03
  422   --   --    ??   --  --   3.35039030E-01  2.59408812E-03 -5.79987350E-07  2.59355859E-03
  423   --   --    ??   --  --   3.21092438E+00  2.47508259E-02  3.79074182E-03  2.47497651E-02
  424   --   --    ??   --  --   3.00807946E-01  2.32528591E-03  6.98644485E-05  2.32581089E-03
  425   --   --    ??   --  --   1.58451927E+00  1.22544421E-02  4.04708428E-04  1.22568301E-02
  426   --   --    ??   --  --   2.41518600E+00  1.86570583E-02 -1.17425777E-03  1.86577039E-02
  427   --   --    ??   --  --   5.41133009E+00  4.17213806E-02  1.28877474E-02  4.17238277E-02
  428   --   --    ??   --  --   6.54403288E-01  5.09438843E-03 -1.06265720E-03  5.09342112E-03
  429   --   --    ??   --  --   4.22753481E-01  3.27168513E-03  5.48325806E-06  3.27236865E-03
  430   --   --    ??   --  --   6.24194239E+00  4.80581014E-02  4.03612437E-03  4.80675236E-02
  431   --   --    ??   --  --   7.32332319E+00  5.67059369E-02  4.07956116E-04  5.67073814E-02
  432   --   --    ??   --  --   1.80385336E+00  1.35327499E-02  1.24030378E-02  1.35328754E-02
  433   --   --    ??   --  --   2.52177330E+00  1.95176373E-02  1.99440206E-04  1.95215525E-02
  434   --   --    ??   --  --   1.10430714E+00  8.58643982E-03  1.62082624E-04  8.58560216E-03
  435   --   --    ??   --  --   1.88389710E+00  1.44986723E-02 -2.75580669E-03  1.44971389E-02
  436   --   --    ??   --  --   1.75075652E+00  1.35378548E-02 -2.73073625E-03  1.35383742E-02
  437   --   --    ??   --  --   2.98004506E+00  2.30107115E-02  1.58967835E-04  2.30089489E-02
  438   --   --    ??   --  --   9.62343316E-01  7.38434255E-03  1.87221978E-03  7.38462959E-03
  439   --   --    ??   --  --   5.20930034E-01  4.01783830E-03  3.41763565E-04  4.01756074E-03
  440   --   --    ??   --  --   7.73177456E-01  6.01459489E-03  3.67484634E-06  6.01401153E-03
  441   --   --    ??   --  --   8.51084968E-01  6.61551256E-03  2.77577200E-04  6.61484907E-03
  442   --   --    ??   --  --   4.27417160E-01  3.31053545E-03  1.01531163E-07  3.31046256E-03
  443   --   --    ??   --  --   1.29807912E+00  1.01059438E-02  9.76757736E-05  1.01076124E-02
  444   --   --    ??   --  --   1.80971187E+00  1.39828870E-02  1.24670317E-04  1.39836168E-02
  445   --   --    ??   --  --   7.31951897E-01  5.61140463E-03  1.54988021E-03  5.61102066E-03
  446   --   --    ??   --  --   5.88844393E-01  4.51794526E-03  3.71454256E-03  4.51893930E-03
  447   --   --    ??   --  --   3.02580380E+00  2.33721563E-02  2.10043263E-04  2.33767105E-02
  448   --   --    ??   --  --   3.56832647E+00  2.64614976E-02 -1.50432460E-03  2.64588310E-02
  449   --   --    ??   --  --   2.76128901E+00  2.13178087E-02 -1.17599771E-02  2.13167574E-02
  450   --   --    ??   --  --   2.85207574E+00  2.19596014E-02  4.66791697E-04  2.19641510E-02
  451   --   --    ??   --  --   1.56981603E+01  1.13832065E-01 -4.29006159E-03  1.13843643E-01
  452   --   --    ??   --  --   3.16649632E+00  2.43263658E-02  1.73199435E-03  2.43268052E-02
  453   --   --    ??   --  --   1.66812914E+00  1.29810510E-02 -3.18971461E-04  1.29786060E-02
  454   --   --    ??   --  --   8.91649016E-01  6.92650242E-03 -9.39082353E-05  6.92765945E-03
  455   --   --    ??   --  --   2.60157540E+00  2.00745757E-02 -9.48483683E-05  2.00691178E-02
  456   --   --    ??   --  --   1.69197587E+00  1.30563274E-02  7.33802975E-05  1.30550628E-02
  457   --   --    ??   --  --   5.74486892E+00  4.30099763E-02  7.05510355E-03  4.30058126E-02
  458   --   --    ??   --  --   9.43913522E-01  7.22609360E-03  6.58067211E-03  7.22758412E-03
  459   --   --    ??   --  --   8.91367313E-01  6.89117647E-03  2.96962509E-04  6.89162652E-03
  460   --   --    ??   --  --   5.46120802E-01  4.22794538E-03  1.21317339E-05  4.22868755E-03
  461   --   --    ??   --  --   9.62405897E-01  7.47402842E-03 -1.09819874E-05  7.47273527E-03
  462   --   --    ??   --  --   2.81481938E+00  2.14155283E-02 -4.95123545E-04  2.14108592E-02
  463   --   --    ??   --  --   1.94705114E+00  1.49883551E-02 -3.25868266E-04  1.49884433E-02
  464   --   --    ??   --  --   2.12443700E+00  1.63739112E-02 -2.39895327E-03  1.63695164E-02
  465   --   --    ??   --  --   5.89016496E-01  4.60914583E-03  1.82102412E-02  4.60883258E-03
  466   --   --    ??   --  --   9.99433172E-01  7.75960662E-03  1.38133879E-05  7.75827956E-03
  467   --   --    ??   --  --   4.51286491E-01  3.48795704E-03  2.93266099E-05  3.48821051E-03
  468   --   --    ??   --  --   2.33417973E+00  1.79310487E-02 -1.71053477E-03  1.79290955E-02
  469   --   --    ??   --  --   2.02833569E+00  1.56465067E-02 -2.27862768E-03  1.56465852E-02
  470   --   --    ??   --  --   9.97427957E+00  7.40939838E-02 -4.89492754E-02  7.40871798E-02
  471   --   --    ??   --  --   3.76974804E+00  2.81527447E-02  1.01796931E-02  2.81520558E-02
  472   --   --    ??   --  --   6.88133785E-01  5.32670282E-03  1.81542939E-03  5.32690601E-03
  473   --   --    ??   --  --   6.60390151E-01  5.09733440E-03 -1.12689895E-05  5.09736284E-03
  474   --   --    ??   --  --   5.71351441E-01  4.40630626E-03  8.56734549E-04  4.40690544E-03
  475   --   --    ??   --  --   9.08779809E-01  7.02875253E-03 -1.61633024E-03  7.02906382E-03
  476   --   --    ??   --  --   9.24208444E-01  7.07432122E-03  2.51658520E-03  7.07581959E-03
  477   --   --    ??   --  --   1.70782486E+00  1.31846495E-02 -1.22878387E-03  1.31851963E-02
  478   --   --    ??   --  --   7.65845570E-01  5.88568326E-03 -4.90845736E-05  5.88566329E-03
  479   --   --    ??   --  --   1.43231912E+00  1.10549761E-02  3.70382598E-05  1.10553702E-02
  480   --   --    ??   --  --   2.63803708E+00  2.03116034E-02 -5.50974302E-04  2.03110402E-02
  481   --   --    ??   --  --   2.45319285E-01  1.87843382E-03  2.61166745E-03  1.87860207E-03
  482   --   --    ??   --  --   1.04558990E+00  8.00377211E-03  5.60021774E-03  8.00384402E-03
  483   --   --    ??   --  --   1.48348021E-01  1.14839839E-03 -1.05192135E-04  1.14861816E-03
  484   --   --    ??   --  --   7.46221216E-01  5.76965151E-03 -2.52513900E-04  5.77043147E-03
  485   --   --    ??   --  --   1.69610850E+01  1.25716846E-01 -3.47874052E-04  1.25706250E-01
  486   --   --    ??   --  --   2.82379340E-01  2.17321561E-03  5.12861773E-04  2.17297212E-03
  487   --   --    ??   --  --   4.46061933E+00  3.42765262E-02 -8.81828335E-04  3.42829534E-02
  488   --   --    ??   --  --   2.89612522E-01  2.22664297E-03  2.17997751E-04  2.22604828E-03
  489   --   --    ??   --  --   4.77187515E-01  3.67122400E-03 -1.27049590E-03  3.67174271E-03
  490   --   --    ??   --  --   1.55149057E+00  1.20609788E-02  3.73649372E-05  1.20632648E-02
  491   --   --    ??   --  --   1.29923809E+00  1.00330848E-02 -1.32313789E-04  1.00303520E-02
  492   --   --    ??   --  --   7.86715602E-01  6.10211351E-03 -2.59096499E-05  6.10333340E-03
  493   --   --    ??   --  --   7.55568772E-01  5.82709480E-03  5.37372941E-05  5.82730568E-03
  494   --   --    ??   --  --   1.67100999E+00  1.28814322E-02  1.67272681E-04  1.28813001E-02
  495   --   --    ??   --  --   5.99649277E-01  4.59731780E-03  7.13729786E-03  4.59802899E-03
  496   --   --    ??   --  --   8.63453144E-01  6.68782610E-03  5.69702468E-04  6.68613942E-03
  497   --   --    ??   --  --   6.42935320E-01  4.97168429E-03 -4.03836782E-07  4.97236500E-03
  498   --   --    ??   --  --   8.18207688E-01  6.30945983E-03 -9.59223665E-05  6.30935508E-03
  499   --   --    ??   --  --   3.71780225E-01  2.86324996E-03  1.32577040E-04  2.86325043E-03
  500   --   --    ??   --  --   7.51695394E-01  5.81927723E-03  2.15726095E-04  5.81779936E-03
  501   --   --    ??   --  --   5.25825744E+00  4.03897602E-02 -1.46960895E-02  4.03888010E-02
  502   --   --    ??   --  --   7.99575863E-01  6.18088742E-03 -2.89186444E-04  6.18172909E-03
  503   --   --    ??   --  --   9.56754065E-01  7.41846617E-03 -9.60110681E-03  7.41874894E-03
  504   --   --    ??   --  --   6.12918491E-01  4.67552721E-03  7.14191172E-03  4.67522683E-03
  505   --   --    ??   --  --   6.25157663E-01  4.82018047E-03 -1.26018578E-03  4.82008575E-03
  506   --   --    ??   --  --   6.55743784E-01  5.00089045E-03  7.93925183E-03  5.00081161E-03
  507   --   --    ??   --  --   8.99682561E-01  6.89873124E-03 -1.78197387E-03  6.89882322E-03
  508   --   --    ??   --  --   4.47379386E-01  3.43062282E-03  5.24320453E-03  3.43072867E-03
  509   --   --    ??   --  --   3.20867012E+00  2.46500906E-02 -2.34884137E-03  2.46516945E-02
  510   --   --    ??   --  --   3.87889576E-01  3.00264792E-03 -2.23223351E-03  3.00231761E-03
  511   --   --    ??   --  --   1.59727121E+00  1.24027253E-02  2.51743557E-03  1.24030684E-02
  512   --   --    ??   --  --   1.08222664E+00  8.38797377E-03  6.03573403E-04  8.38774313E-03
  513   --   --    ??   --  --   7.55168308E-01  5.83582620E-03  1.62995084E-06  5.83688831E-03
  514   --   --    ??   --  --   1.00949205E+00  7.81487248E-03  3.25097352E-03  7.81464026E-03
  515   --   --    ??   --  --   7.63745656E-01  5.84546934E-03  1.31339067E-02  5.84566370E-03
  516   --   --    ??   --  --   8.33029633E-01  6.35347355E-03  1.06364241E-02  6.35311780E-03
  517   --   --    ??   --  --   1.38446078E+00  1.07363047E-02 -6.43742003E-03  1.07361468E-02
  518   --   --    ??   --  --   8.57004101E-01  6.63957507E-03  7.06008913E-03  6.63984047E-03
  519   --   --    ??   --  --   6.01669118E+00  4.37828151E-02  1.17017257E-03  4.37845825E-02
  520   --   --    ??   --  --   2.01449759E-01  1.54623529E-03  1.01395555E-03  1.54655237E-03
  521   --   --    ??   --  --   4.71021572E-01  3.62716118E-03  3.40158039E-04  3.62731905E-03
  522   --   --    ??   --  --   5.66777800E+00  4.34762274E-02 -4.54360911E-03  4.34739334E-02
  523   --   --    ??   --  --   7.90701317E-01  6.05978975E-03 -1.02500776E-03  6.05954950E-03
  524   --   --    ??   --  --   2.68464877E+00  2.06251879E-02  8.59985047E-03  2.06249980E-02
  525   --   --    ??   --  --   2.79420613E+00  2.13984221E-02 -6.68714717E-03  2.14007749E-02
  526   --   --    ??   --  --   2.63707152E+00  2.02344459E-02 -1.58374706E-04  2.02380972E-02
  527   --   --    ??   --  --   6.09024155E+00  4.44123386E-02  8.62197341E-03  4.44140263E-02
  528   --   --    ??   --  --   2.60990220E-01  2.01340595E-03  4.10304441E-04  2.01307051E-03
  529   --   --    ??   --  --   3.94996996E+00  2.89541642E-02 -4.89669224E-05  2.89534221E-02
  530   --   --    ??   --  --   5.31339420E-01  4.06860292E-03 -4.23797515E-03  4.06780214E-03
  531   --   --    ??   --  --   6.35391453E-01  4.85371590E-03  5.18161478E-03  4.85408785E-03
  532   --   --    ??   --  --   6.46258799E-01  4.99903646E-03 -8.09362667E-04  4.99925983E-03
  533   --   --    ??   --  --   2.66582345E-01  2.03760442E-03  1.31106542E-04  2.03799427E-03
  534   --   --    ??   --  --   1.05590864E+00  8.04292614E-03  8.04419618E-03  8.04250767E-03
  535   --   --    ??   --  --   2.40465274E+00  1.84105562E-02  3.88978137E-04  1.84080324E-02
  536   --   --    ??   --  --   6.53044086E-01  4.99876990E-03  5.36021006E-03  4.99909050E-03
  537   --   --    ??   --  --   2.63538276E+00  2.02528347E-02 -5.18148804E-04  2.02534734E-02
  538   --   --    ??   --  --   5.46731467E+00  4.16948435E-02  1.12786930E-02  4.16995170E-02
  539   --   --    ??   --  --   1.86388839E+00  1.42584223E-02 -2.35413444E-05  1.42604190E-02
  540   --   --    ??   --  --   3.63600225E-01  2.79947149E-03  1.85752304E-04  2.79969942E-03
  541   --   --    ??   --  --   1.28695206E+00  9.94413635E-03  1.42963105E-04  9.94407962E-03
  542   --   --    ??   --  --   4.97738471E-01  3.79342142E-03  6.92656683E-03  3.79393250E-03
  543   --   --    ??   --  --   2.78039368E-01  2.12489032E-03 -3.92898282E-04  2.12488735E-03
  544   --   --    ??   --  --   2.53589708E+00  1.94189661E-02 -3.11208405E-04  1.94191324E-02
  545   --   --    ??   --  --   7.86586284E-01  6.06628953E-03  1.71540919E-04  6.06626791E-03
  546   --   --    ??   --  --   7.57935615E-01  5.84155829E-03 -3.46144053E-05  5.84154459E-03
  547   --   --    ??   --  --   4.57078148E-01  3.50887417E-03 -1.57259191E-03  3.50886215E-03
  548   --   --    ??   --  --   4.71450809E-01  3.61441803E-03  6.24481494E-06  3.61394935E-03
  549   --   --    ??   --  --   2.60448013E+00  1.99085223E-02 -3.64557558E-04  1.99108560E-02
  550   --   --    ??   --  --   4.60038820E-01  3.53256966E-03  1.15824198E-03  3.53271705E-03
  551   --   --    ??   --  --   9.43883135E-01  7.24181677E-03 -5.95979160E-04  7.24213404E-03
  552   --   --    ??   --  --   8.16889106E-01  6.26646345E-03 -1.41819979E-04  6.26674111E-03
  553   --   --    ??   --  --   4.89856675E-01  3.75953177E-03 -1.25813956E-04  3.75970563E-03
  554   --   --    ??   --  --   5.28383150E+00  3.91284259E-02 -1.32867853E-02  3.91244547E-02
  555   --   --    ??   --  --   5.36307386E-01  4.09324379E-03  6.47972932E-05  4.09295083E-03
  556   --   --    ??   --  --   9.21170059E-01  7.00760869E-03  3.64415701E-03  7.00665317E-03
  557   --   --    ??   --  --   8.60307493E+00  6.34520084E-02 -3.25876939E-03  6.34442225E-02
  558   --   --    ??   --  --   3.71628170E-01  2.84851231E-03 -2.07970443E-03  2.84789173E-03
  559   --   --    ??   --  --   4.05334456E+00  3.09242518E-02 -5.58519253E-03  3.09230160E-02
  560   --   --    ??   --  --   6.91123912E+00  5.16126523E-02  7.41617353E-02  5.16131763E-02
  561   --   --    ??   --  --   8.87919800E-01  6.82750305E-03  1.30693468E-02  6.82775209E-03
  562   --   --    ??   --  --   1.87242303E+01  1.37602149E-01 -8.16699574E-02  1.37604957E-01
  563   --   --    ??   --  --   8.76497514E-01  6.73855983E-03  1.22533114E-03  6.73883244E-03
  564   --   --    ??   --  --   2.53108663E+00  1.93515058E-02  1.23790788E-02  1.93489554E-02
  565   --   --    ??   --  --   2.65454871E+00  2.02819336E-02  3.88391705E-03  2.02804294E-02
  566   --   --    ??   --  --   1.06066517E+00  8.14165668E-03  1.24818558E-03  8.14064005E-03
  567   --   --    ??   --  --   2.75415251E-01  2.08651267E-03  6.54002838E-03  2.08623789E-03
  568   --   --    ??   --  --   1.50305043E+00  1.15638031E-02  9.28415141E-05  1.15625838E-02
  569   --   --    ??   --  --   1.43775493E+00  1.10618137E-02 -3.65935387E-02  1.10620794E-02
  570   --   --    ??   --  --   4.97608871E-01  3.81207362E-03  1.02392910E-02  3.81214356E-03
  571   --   --    ??   --  --   8.32996251E-01  6.38921417E-03 -2.64944848E-04  6.38839636E-03
  572   --   --    ??   --  --   4.65774561E-01  3.54057221E-03  1.92210986E-04  3.54040043E-03
  573   --   --    ??   --  --   5.88532007E-01  4.50981433E-03  6.66371632E-03  4.50989588E-03
  574   --   --    ??   --  --   8.40544889E-02  6.40252470E-04  3.12040881E-03  6.40288399E-04
  575   --   --    ??   --  --   6.08519042E-01  4.61789617E-03 -2.66495235E-03  4.61777311E-03
  576   --   --    ??   --  --   4.05740539E-01  3.08599112E-03  2.67076858E-04  3.08580142E-03
  577   --   --    ??   --  --   3.08331832E+00  2.24498117E-02  1.76147035E-02  2.24473935E-02
  578   --   --    ??   --  --   2.03680648E-01  1.54840004E-03 -1.11483180E-02  1.54877981E-03
  579   --   --    ??   --  --   7.13014790E-01  5.37912840E-03  2.61579524E-04  5.37830577E-03
  580   --   --    ??   --  --   3.55040023E-01  2.57414976E-03 -1.94668957E-02  2.57346168E-03
  581   --   --    ??   --  --   3.15813347E+00  2.22846589E-02  1.29885805E-02  2.22816676E-02
  582   --   --    ??   --  --   2.20853593E+00  1.55881378E-02 -6.34932905E-03  1.55838656E-02
  583   --   --    ??   --  --   9.29914303E-01  6.51629956E-03  4.84262289E-03  6.51568582E-03
  584   --   --    ??   --  --   5.18122975E+00  3.60986234E-02 -9.14603685E-04  3.61004800E-02
  585   --   --    ??   --  --   3.57028301E-01  2.51316812E-03 -1.37181902E-02  2.51349352E-03
  586   --   --    ??   --  --   1.51136472E+00  1.04461201E-02 -1.43046403E-01  1.04437619E-02
  587   --   --    ??   --  --   9.05468680E-02  6.25583735E-04  5.98520269E-03  6.25676284E-04
  588   --   --    ??   --  --   4.78013561E-01  3.26007212E-03 -1.98482055E-02  3.25956382E-03
------------------------------------------------------------------------------------------------
  Sum                            6.48024160E+03  3.25727474E+02 -1.91885743E-12  1.91999997E+02
```

critic2 took 34.4 s, reading the grids included, with 16 threads (AMD EPYC).

The error bar is the size of the change in each element's mean. It covers the settings, but neither the functional nor the choice of how to divide space.

| Element | First run (e) | Lighter settings (e) | ± |
| --- | --- | --- | --- |
| Li | +0.817 | +0.817 | 0.000 |
| Zr | -0.720 | -0.670 | 0.049 |
| Ti | +0.487 | +0.395 | 0.092 |

Hirshfeld's rule divides space otherwise. It shares the density at each point among the atoms in proportion to their free, neutral densities, and usually gives smaller charges. Here it was applied to the smooth valence density of the first run.

```
* Integrated atomic properties
# Integrable properties 1 to 4
# Id   cp   ncp   Name  Z   mult     Volume            Pop             Lap          electrons
  1    1    1      Li   3   --   1.40089487E+02  3.00090316E+00 -1.19226006E-04  3.00082927E+00
  2    2    2      Li   3   --   1.42983518E+02  2.99531911E+00  5.33410254E-03  2.99528897E+00
  3    3    3      Li   3   --   1.39973016E+02  2.99871093E+00 -1.21187371E-05  2.99930434E+00
  4    4    4      Li   3   --   1.39129129E+02  3.00005630E+00  8.64627890E-05  2.99990028E+00
  5    5    5      Li   3   --   1.22435615E+02  2.98944217E+00  1.51745781E-01  2.98471186E+00
  6    6    6      Li   3   --   1.40022670E+02  2.99994162E+00 -2.18067852E-04  2.99859554E+00
  7    7    7      Li   3   --   1.40960593E+02  2.99826003E+00 -8.06530676E-05  2.99880828E+00
  8    8    8      Li   3   --   1.39480404E+02  3.00011600E+00  2.96117714E-04  3.00058448E+00
  9    9    9      Li   3   --   1.41017894E+02  2.99882553E+00 -1.95029797E-06  2.99940783E+00
  10   10   10     Li   3   --   1.21819833E+02  2.98945044E+00  1.52624272E-01  2.98490678E+00
  11   11   11     Li   3   --   1.39584326E+02  2.99967638E+00 -5.10821747E-05  2.99969247E+00
  12   12   12     Li   3   --   1.38518390E+02  3.00180813E+00  1.88589176E-04  3.00172540E+00
  13   13   13     Li   3   --   1.40319240E+02  3.00093936E+00 -1.04279629E-04  3.00074763E+00
  14   14   14     Li   3   --   1.40024362E+02  3.00242785E+00  3.41266947E-04  3.00254330E+00
  15   15   15     Li   3   --   1.40401142E+02  2.99845118E+00 -5.79262347E-05  2.99873736E+00
  16   16   16     Li   3   --   1.41931179E+02  2.99536897E+00  5.79292205E-03  2.99567645E+00
  17   17   17     Li   3   --   1.39949960E+02  2.99955094E+00  1.42961621E-05  2.99915666E+00
  18   18   18     Li   3   --   1.39399330E+02  3.00243934E+00  3.91841634E-04  3.00262221E+00
  19   19   19     Li   3   --   1.39365887E+02  2.99989912E+00  1.65736853E-04  3.00018079E+00
  20   20   20     Li   3   --   1.39579287E+02  3.00071505E+00  3.48900160E-05  3.00107617E+00
  21   21   21     Li   3   --   1.38981621E+02  3.00092743E+00 -1.14534325E-05  3.00112352E+00
  22   22   22     Li   3   --   1.42004894E+02  2.99648459E+00  5.68899407E-03  2.99681598E+00
  23   23   23     Li   3   --   1.40080558E+02  2.99977429E+00  7.32657272E-05  2.99973170E+00
  24   24   24     Li   3   --   1.39840655E+02  3.00008317E+00 -2.29648157E-05  2.99971591E+00
  25   25   25     Li   3   --   1.22357327E+02  2.98805795E+00  1.51463352E-01  2.98385865E+00
  26   26   26     Li   3   --   1.39614555E+02  2.99933906E+00  2.38434573E-04  2.99963013E+00
  27   27   27     Li   3   --   1.39619123E+02  2.99950026E+00  1.61334308E-04  2.99993733E+00
  28   28   28     Li   3   --   1.39635737E+02  3.00049636E+00 -5.40802700E-05  2.99971515E+00
  29   29   29     Li   3   --   1.40122439E+02  2.99951976E+00 -5.03637554E-05  2.99960050E+00
  30   30   30     Li   3   --   1.22908749E+02  2.98798226E+00  1.51244220E-01  2.98327808E+00
  31   31   31     Li   3   --   1.39396001E+02  2.99935832E+00 -1.57471165E-05  2.99972505E+00
  32   32   32     Li   3   --   1.39555857E+02  3.00053957E+00 -5.01045228E-05  3.00047551E+00
  33   33   33     Li   3   --   1.40153920E+02  3.00007577E+00 -1.08250341E-04  3.00029120E+00
  34   34   34     Li   3   --   1.39868643E+02  3.00283955E+00  2.70902127E-04  3.00241873E+00
  35   35   35     Li   3   --   1.39006187E+02  2.99967522E+00  1.45557624E-04  2.99992877E+00
  36   36   36     Li   3   --   1.41875724E+02  2.99742353E+00  5.52155695E-03  2.99745293E+00
  37   37   37     Li   3   --   1.39540833E+02  2.99933820E+00 -3.10767705E-05  2.99896211E+00
  38   38   38     Li   3   --   1.39648652E+02  3.00323755E+00  1.98407111E-04  3.00256665E+00
  39   39   39     Li   3   --   1.39614800E+02  2.99915684E+00  1.36927668E-04  2.99966304E+00
  40   40   40     Li   3   --   1.39840642E+02  3.00120395E+00 -3.66423110E-05  3.00137910E+00
  41   41   41     Ti   22  --   1.22503859E+02  2.14325641E+01 -1.36698243E-01  1.19877096E+01
  42   42   42     Ti   22  --   1.22673010E+02  2.13702018E+01 -1.35756610E-01  1.19883995E+01
  43   43   43     Zr   40  --   1.75905059E+02  3.99332971E+01 -8.80968118E-02  1.20236649E+01
  44   44   44     Zr   40  --   1.75845022E+02  4.38590340E+01 -9.17131354E-02  1.20233301E+01
  45   45   45     Zr   40  --   1.76207263E+02  3.93425079E+01 -8.93771978E-02  1.20231965E+01
  46   46   46     Zr   40  --   1.76455203E+02  3.97895155E+01 -8.94912446E-02  1.20229343E+01
------------------------------------------------------------------------------------------------
  Sum                            6.48024160E+03  3.25674436E+02 -8.39915915E-11  1.92000001E+02
```

critic2 took 89.5 s, reading the grids included, with 16 threads (AMD EPYC).

| Element | Valence | Mean N | Hirshfeld charge (e) | Bader charge (e) |
| --- | --- | --- | --- | --- |
| Li | 3 | 2.998 | +0.002 | +0.817 |
| Zr | 12 | 12.023 | -0.023 | -0.720 |
| Ti | 12 | 11.988 | +0.012 | +0.487 |

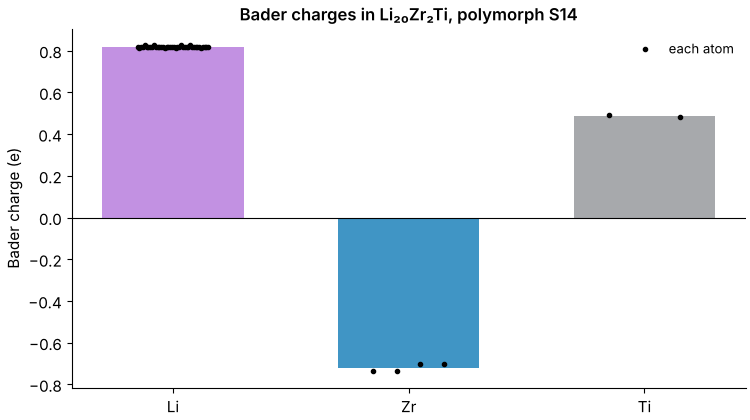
The Bader charge of each atom (dots) and each element's mean (bars).

Neighbours are pairs with no third atom in the sphere that they span, and within 1.2 times either atom's nearest distance, with each distance scaled by the two covalent radii. A contact with under a fifth of the density of the densest one between the same elements is left out, as is one whose line dips twice. Along each pair's straight line the density of all electrons was interpolated, and its least value found. That lies close to the bond critical point of an unbent bond. It is low where closed shells touch, and higher where electrons are shared. Its place divides the distance into two radii.

| Pair | Distance (Å) | In the cell | Least density (e/Å³) | First radius (Å) | Second radius (Å) |
| --- | --- | --- | --- | --- | --- |
| Zr1–Zr1 | 3.108 | 1 | 0.194 | 1.55 | 1.55 |
| Zr2–Zr2 | 3.108 | 1 | 0.194 | 1.55 | 1.55 |
| Zr3–Zr3 | 3.108 | 1 | 0.194 | 1.55 | 1.55 |
| Zr4–Zr4 | 3.108 | 1 | 0.193 | 1.55 | 1.55 |
| Zr1–Zr1 | 3.109 | 1 | 0.194 | 1.55 | 1.55 |
| Zr2–Zr2 | 3.109 | 1 | 0.194 | 1.55 | 1.55 |
| Zr3–Zr3 | 3.109 | 1 | 0.193 | 1.55 | 1.55 |
| Zr4–Zr4 | 3.109 | 1 | 0.194 | 1.55 | 1.55 |
| Zr1–Zr1 | 3.110 | 1 | 0.194 | 1.55 | 1.55 |
| Zr2–Zr2 | 3.110 | 1 | 0.194 | 1.55 | 1.55 |
| Zr3–Zr3 | 3.110 | 1 | 0.193 | 1.55 | 1.55 |
| Zr4–Zr4 | 3.110 | 1 | 0.193 | 1.55 | 1.55 |
| Zr1–Ti1 | 2.955 | 1 | 0.195 | 1.54 | 1.42 |
| Zr2–Ti1 | 2.961 | 1 | 0.194 | 1.54 | 1.42 |
| Zr2–Ti1 | 2.962 | 1 | 0.194 | 1.54 | 1.42 |
| Zr3–Ti2 | 2.962 | 1 | 0.194 | 1.54 | 1.42 |
| Zr4–Ti2 | 2.963 | 1 | 0.194 | 1.54 | 1.42 |
| Zr3–Ti2 | 2.964 | 1 | 0.194 | 1.54 | 1.42 |
| Zr1–Ti1 | 2.968 | 2 | 0.193 | 1.54 | 1.42 |
| Zr4–Ti2 | 2.968 | 1 | 0.193 | 1.54 | 1.42 |
| Zr4–Ti2 | 2.970 | 1 | 0.193 | 1.54 | 1.43 |
| Zr3–Ti2 | 2.971 | 1 | 0.193 | 1.54 | 1.43 |
| Zr2–Ti1 | 2.972 | 1 | 0.192 | 1.55 | 1.43 |
| Ti1–Ti1 | 3.108 | 1 | 0.163 | 1.55 | 1.55 |
| Ti2–Ti2 | 3.108 | 1 | 0.163 | 1.55 | 1.55 |
| Ti1–Ti1 | 3.109 | 1 | 0.163 | 1.55 | 1.55 |
| Ti2–Ti2 | 3.109 | 1 | 0.163 | 1.55 | 1.55 |
| Ti1–Ti1 | 3.110 | 1 | 0.163 | 1.55 | 1.55 |
| Ti2–Ti2 | 3.110 | 1 | 0.162 | 1.55 | 1.55 |
| Li10–Zr2 | 3.225 | 1 | 0.072 | 0.97 | 2.26 |
| Li5–Zr1 | 3.238 | 1 | 0.072 | 0.97 | 2.27 |
| Li30–Zr4 | 3.243 | 1 | 0.072 | 0.97 | 2.27 |
| Li5–Zr1 | 3.248 | 1 | 0.072 | 0.97 | 2.27 |
| Li25–Zr3 | 3.248 | 1 | 0.073 | 0.97 | 2.27 |
| Li10–Zr2 | 3.251 | 1 | 0.072 | 0.98 | 2.28 |
| Li5–Zr1 | 3.254 | 1 | 0.072 | 0.98 | 2.28 |
| Li10–Zr2 | 3.257 | 1 | 0.072 | 0.98 | 2.28 |
| Li25–Zr3 | 3.261 | 1 | 0.073 | 0.95 | 2.32 |
| Li25–Zr3 | 3.272 | 1 | 0.073 | 0.95 | 2.32 |
| Li30–Zr4 | 3.274 | 1 | 0.072 | 0.95 | 2.32 |
| Li30–Zr4 | 3.293 | 1 | 0.072 | 0.95 | 2.34 |
| Li22–Li25 | 3.097 | 1 | 0.047 | 2.01 | 1.08 |
| Li10–Li16 | 3.113 | 1 | 0.046 | 1.09 | 2.02 |
| Li30–Li36 | 3.114 | 1 | 0.047 | 1.09 | 2.02 |
| Li22–Li25 | 3.132 | 1 | 0.047 | 2.07 | 1.06 |
| Li30–Li36 | 3.133 | 1 | 0.047 | 1.07 | 2.07 |
| Li2–Li5 | 3.135 | 1 | 0.046 | 2.04 | 1.10 |
| Li10–Li16 | 3.145 | 1 | 0.046 | 1.07 | 2.08 |
| Li2–Li5 | 3.154 | 1 | 0.046 | 2.08 | 1.07 |
| Li10–Li16 | 3.155 | 1 | 0.046 | 1.07 | 2.08 |
| Li22–Li25 | 3.164 | 1 | 0.047 | 2.09 | 1.08 |
| Li30–Li36 | 3.166 | 1 | 0.047 | 1.08 | 2.09 |
| Li2–Li5 | 3.168 | 1 | 0.046 | 2.09 | 1.08 |

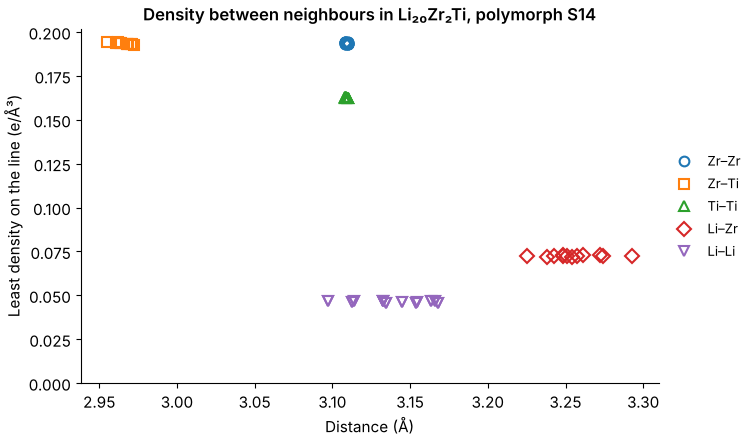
The least electron density on the straight line between each pair of neighbours, against their distance.

This is the density in e/Å³ along the densest contact of each pair of elements, against the share of the way from the first atom to the second.

| Share | Zr–Zr, 3.11 Å | Zr–Ti, 2.95 Å | Ti–Ti, 3.11 Å | Li–Zr, 3.25 Å | Li–Li, 3.10 Å |
| --- | --- | --- | --- | --- | --- |
| 0.15 | 6.73 | 7.72 | 7.11 | 0.629 | 0.769 |
| 0.20 | 3.54 | 3.94 | 3.04 | 0.169 | 0.199 |
| 0.25 | 1.75 | 2.04 | 1.14 | 0.0825 | 0.0748 |
| 0.30 | 0.807 | 0.97 | 0.457 | 0.073 | 0.0516 |
| 0.35 | 0.409 | 0.48 | 0.247 | 0.0774 | 0.0486 |
| 0.40 | 0.26 | 0.289 | 0.185 | 0.0841 | 0.0491 |
| 0.45 | 0.207 | 0.218 | 0.167 | 0.092 | 0.0497 |
| 0.50 | 0.194 | 0.196 | 0.163 | 0.102 | 0.0497 |
| 0.55 | 0.207 | 0.198 | 0.167 | 0.122 | 0.049 |
| 0.60 | 0.26 | 0.226 | 0.185 | 0.168 | 0.0478 |
| 0.65 | 0.409 | 0.319 | 0.247 | 0.289 | 0.0469 |
| 0.70 | 0.807 | 0.611 | 0.457 | 0.619 | 0.0499 |
| 0.75 | 1.75 | 1.47 | 1.14 | 1.45 | 0.074 |
| 0.80 | 3.54 | 3.65 | 3.04 | 3.16 | 0.201 |
| 0.85 | 6.73 | 7.76 | 7.11 | 6.08 | 0.776 |

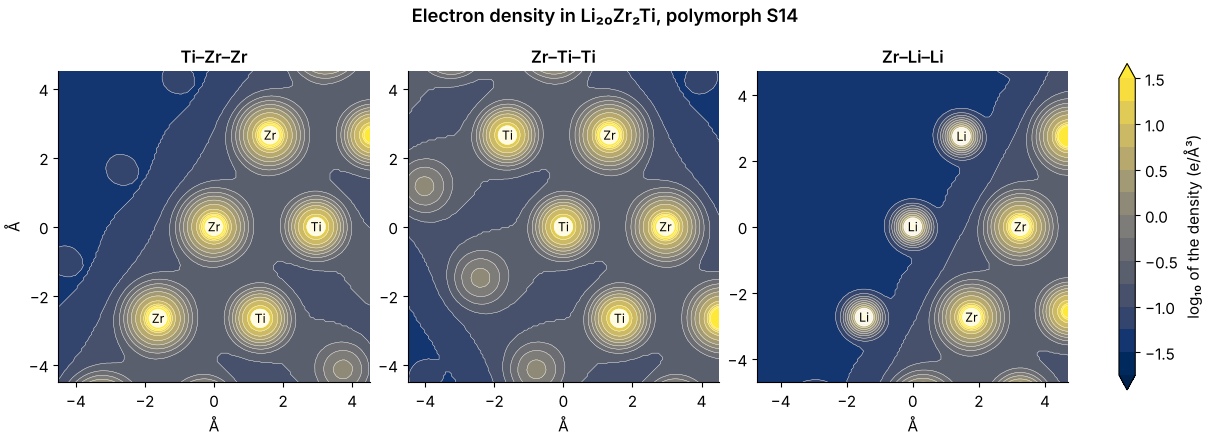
The density of all electrons in planes through Ti–Zr–Zr, Zr–Ti–Ti and Zr–Li–Li, with contours a quarter of a decade apart. Atoms within 0.35 Å of a plane are labelled.

The electron localisation function, ELF, is near 1 where electrons pair, 0.5 in a uniform gas, and near 0 between closed shells. It was found from the smooth valence orbitals on a grid of 20×20×700 points, so it is only qualitative near a nucleus, and means nothing inside the cores. These are its values along the same lines.

| Share | Zr–Zr | Zr–Ti | Ti–Ti | Li–Zr | Li–Li |
| --- | --- | --- | --- | --- | --- |
| 0.25 | 0.76 | 0.79 | 0.50 | 0.02 | 0.00 |
| 0.30 | 0.49 | 0.54 | 0.19 | 0.10 | 0.02 |
| 0.35 | 0.24 | 0.25 | 0.10 | 0.34 | 0.14 |
| 0.40 | 0.16 | 0.14 | 0.14 | 0.47 | 0.40 |
| 0.45 | 0.19 | 0.14 | 0.26 | 0.41 | 0.51 |
| 0.50 | 0.23 | 0.19 | 0.34 | 0.29 | 0.55 |
| 0.55 | 0.19 | 0.18 | 0.26 | 0.16 | 0.51 |
| 0.60 | 0.16 | 0.12 | 0.14 | 0.12 | 0.37 |
| 0.65 | 0.24 | 0.12 | 0.10 | 0.20 | 0.12 |
| 0.70 | 0.49 | 0.26 | 0.19 | 0.46 | 0.02 |
| 0.75 | 0.76 | 0.57 | 0.50 | 0.75 | 0.00 |

| Pair | Mean ELF where the density is least |
| --- | --- |
| Zr–Zr | 0.23 |
| Zr–Ti | 0.20 |
| Ti–Ti | 0.34 |
| Li–Zr | 0.08 |
| Li–Li | 0.11 |

Its maxima above 0.6 that lie over 0.45 Å from every nucleus mark bonding pairs, lone pairs, or the closed outer shell of an anion or a cation. One this close to a heavy atom can lie inside its core. In a void with almost no density the function is unreliable. This is the highest beside each site.

| Nearest site | ELF | Fractional position | Distance (Å) | Next nearest | Its distance (Å) |
| --- | --- | --- | --- | --- | --- |
| Zr2 | 0.87 | 0.150 0.850 0.176 | 0.58 | Ti1 | 2.85 |
| Zr3 | 0.87 | 0.100 0.550 0.633 | 0.59 | Li25 | 2.82 |
| Zr1 | 0.87 | 0.450 0.850 0.134 | 0.59 | Ti1 | 2.82 |
| Zr4 | 0.87 | 0.050 0.600 0.680 | 0.56 | Li30 | 2.74 |
| Ti1 | 0.83 | 0.400 0.300 0.154 | 0.48 | Zr1 | 2.79 |
| Ti2 | 0.83 | 0.850 0.100 0.654 | 0.48 | Zr3 | 2.76 |
| Li22 | 0.77 | 0.450 0.650 0.589 | 1.55 | Li34 | 2.68 |
| Li16 | 0.77 | 0.800 0.800 0.221 | 1.55 | Li18 | 2.66 |
| Li5 | 0.77 | 0.900 0.050 0.120 | 2.07 | Zr1 | 2.42 |
| Li40 | 0.76 | 0.350 0.600 0.503 | 1.54 | Li26 | 2.54 |
| Li20 | 0.76 | 0.350 0.000 0.001 | 1.54 | Li27 | 2.60 |
| Li24 | 0.76 | 0.000 0.350 0.893 | 1.54 | Li32 | 2.53 |
| Li11 | 0.76 | 0.200 0.550 0.351 | 1.53 | Li12 | 2.56 |
| Li2 | 0.76 | 0.400 0.050 0.090 | 1.55 | Li5 | 2.54 |
| Li18 | 0.76 | 0.150 0.500 0.243 | 1.56 | Li16 | 2.57 |
| Li14 | 0.76 | 0.050 0.350 0.067 | 1.54 | Li2 | 2.57 |
| Li10 | 0.76 | 0.950 0.100 0.190 | 2.01 | Zr2 | 2.40 |
| Li34 | 0.76 | 0.750 0.300 0.567 | 1.55 | Li22 | 2.59 |
| Li19 | 0.76 | 0.800 0.800 0.264 | 1.55 | Li18 | 2.60 |
| Li9 | 0.76 | 0.950 0.900 0.459 | 1.55 | Li13 | 2.66 |
| Li12 | 0.75 | 0.900 0.900 0.374 | 1.52 | Li4 | 2.42 |
| Li32 | 0.75 | 0.300 0.000 0.871 | 1.53 | Li31 | 2.53 |
| Li33 | 0.75 | 0.000 0.300 0.936 | 1.52 | Li23 | 2.53 |
| Li37 | 0.75 | 0.950 0.350 0.784 | 1.54 | Li39 | 2.40 |
| Li7 | 0.75 | 0.650 0.250 0.480 | 1.55 | Li9 | 2.61 |
| Li17 | 0.75 | 0.150 0.500 0.286 | 1.56 | Li19 | 2.57 |
| Li1 | 0.75 | 0.800 0.800 0.307 | 1.54 | Li17 | 2.58 |
| Li27 | 0.74 | 0.550 0.850 0.980 | 1.56 | Li29 | 2.60 |
| Li21 | 0.74 | 0.300 0.000 0.810 | 1.53 | Li35 | 2.39 |
| Li38 | 0.74 | 0.950 0.400 0.743 | 1.56 | Li36 | 2.62 |
| Li28 | 0.74 | 0.400 0.650 0.544 | 1.55 | Li26 | 2.50 |
| Li15 | 0.74 | 0.350 0.850 0.339 | 2.06 | Li11 | 2.27 |
| Li13 | 0.74 | 0.600 0.250 0.436 | 1.52 | Li3 | 2.52 |
| Li23 | 0.74 | 0.700 0.700 0.916 | 1.55 | Li33 | 2.65 |
| Li8 | 0.74 | 0.350 0.000 0.044 | 1.52 | Li6 | 2.58 |
| Li36 | 0.74 | 0.200 0.000 0.719 | 1.53 | Li30 | 2.37 |
| Li35 | 0.74 | 0.650 0.700 0.831 | 1.54 | Li31 | 2.44 |
| Li6 | 0.74 | 0.550 0.850 0.021 | 1.55 | Li20 | 2.41 |
| Li39 | 0.74 | 0.600 0.700 0.763 | 1.53 | Li38 | 2.42 |
| Li3 | 0.74 | 0.950 0.950 0.416 | 1.55 | Li13 | 2.55 |
| Li25 | 0.74 | 0.250 0.250 0.596 | 1.73 | Li22 | 1.83 |
| Li4 | 0.73 | 0.700 0.050 0.396 | 1.54 | Li3 | 2.38 |
| Li29 | 0.73 | 0.700 0.700 0.957 | 1.54 | Li33 | 2.49 |
| Li31 | 0.73 | 0.000 0.350 0.854 | 1.54 | Li32 | 2.29 |
| Li30 | 0.73 | 0.400 0.350 0.714 | 1.71 | Li36 | 1.97 |
| Li26 | 0.73 | 0.050 0.000 0.524 | 1.55 | Li28 | 2.63 |

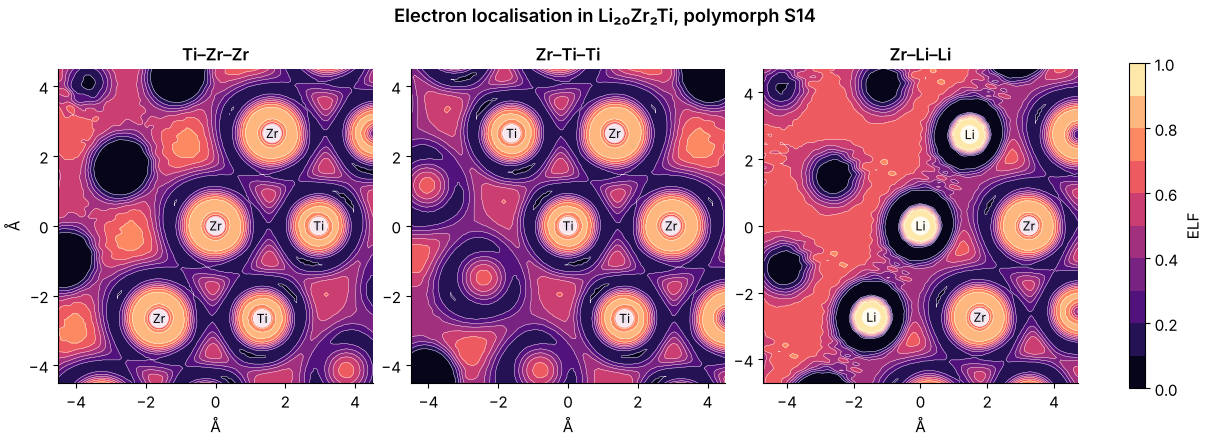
The electron localisation function of the valence electrons in planes through Ti–Zr–Zr, Zr–Ti–Ti and Zr–Li–Li. Atoms within 0.35 Å of a plane are labelled, and values inside their cores mean nothing. Any specks or ragged edges where the density is low are numerical noise.

VASP averages an electron's electrostatic energy in the smooth density over a small sphere round each nucleus. Between atoms of one element, a lower energy tends to bind the core electrons more tightly. It isn't a core level, which also feels exchange and correlation, and the true shape of the atom's own shells inside its sphere. So calculated core levels can split by more or less. These are VASP's values in eV, with the atoms in order of atomic number.

```
 average (electrostatic) potential at core
       1 -45.3057       2 -45.3572       3 -45.3185       4 -45.3040       5 -45.0721
       6 -45.3329       7 -45.3331       8 -45.3093       9 -45.3282      10 -45.0611
      11 -45.3092      12 -45.2790      13 -45.3073      14 -45.2963      15 -45.3285
      16 -45.3418      17 -45.3260      18 -45.2892      19 -45.3078      20 -45.2962
      21 -45.2877      22 -45.3382      23 -45.3157      24 -45.3161      25 -45.0879
      26 -45.3171      27 -45.3136      28 -45.3159      29 -45.3153      30 -45.1046
      31 -45.3046      32 -45.2990      33 -45.3075      34 -45.2895      35 -45.3028
      36 -45.3322      37 -45.3246      38 -45.2872      39 -45.3128      40 -45.2954
      41-108.0450      42-108.0316      43-112.4687      44-112.4670      45-112.4743
      46-112.4793
```

| Site | Energy at the core (eV) | Below the element's mean (eV) | Madelung potential of the Bader charges (V) |
| --- | --- | --- | --- |
| Li1 | -45.306 | +0.02 | +86.97 |
| Li2 | -45.357 | +0.07 | -120.34 |
| Li3 | -45.319 | +0.03 | +170.04 |
| Li4 | -45.304 | +0.01 | +169.16 |
| Li5 | -45.072 | -0.22 | -195.39 |
| Li6 | -45.333 | +0.04 | +47.32 |
| Li7 | -45.333 | +0.04 | +125.03 |
| Li8 | -45.309 | +0.02 | -0.82 |
| Li9 | -45.328 | +0.04 | +148.07 |
| Li10 | -45.061 | -0.23 | -195.25 |
| Li11 | -45.309 | +0.02 | +144.07 |
| Li12 | -45.279 | -0.01 | +160.52 |
| Li13 | -45.307 | +0.02 | +163.04 |
| Li14 | -45.296 | +0.01 | -56.14 |
| Li15 | -45.328 | +0.04 | +119.44 |
| Li16 | -45.342 | +0.05 | -120.65 |
| Li17 | -45.326 | +0.04 | +46.75 |
| Li18 | -45.289 | 0.00 | -56.92 |
| Li19 | -45.308 | +0.02 | -1.50 |
| Li20 | -45.296 | +0.01 | +87.51 |
| Li21 | -45.288 | 0.00 | +94.80 |
| Li22 | -45.338 | +0.05 | -106.73 |
| Li23 | -45.316 | +0.03 | +169.23 |
| Li24 | -45.316 | +0.03 | +169.99 |
| Li25 | -45.088 | -0.20 | -179.34 |
| Li26 | -45.317 | +0.03 | +55.98 |
| Li27 | -45.314 | +0.02 | +119.57 |
| Li28 | -45.316 | +0.03 | +9.45 |
| Li29 | -45.315 | +0.03 | +144.01 |
| Li30 | -45.105 | -0.18 | -178.97 |
| Li31 | -45.305 | +0.02 | +147.96 |
| Li32 | -45.299 | +0.01 | +162.89 |
| Li33 | -45.307 | +0.02 | +160.57 |
| Li34 | -45.289 | 0.00 | -44.48 |
| Li35 | -45.303 | +0.01 | +125.18 |
| Li36 | -45.332 | +0.04 | -106.07 |
| Li37 | -45.325 | +0.04 | +56.38 |
| Li38 | -45.287 | 0.00 | -44.16 |
| Li39 | -45.313 | +0.02 | +9.96 |
| Li40 | -45.295 | +0.01 | +94.22 |
| Zr1 | -112.469 | 0.00 | -252.25 |
| Zr2 | -112.467 | -0.01 | -252.14 |
| Zr3 | -112.474 | 0.00 | -235.66 |
| Zr4 | -112.479 | +0.01 | -235.65 |
| Ti1 | -108.045 | +0.01 | -280.54 |
| Ti2 | -108.032 | -0.01 | -263.39 |

The Madelung potentials are Ewald sums over point charges at the other nuclei. A higher one binds electrons more tightly, but it leaves out the atom's own charge and the shapes of its neighbours, so it need not follow small shifts. Their energy, E = ½ Σ qV, is 18.26 eV per atom with the Bader charges.

Maxima of the density away from the nuclei hold 0.669 electrons per atom, which are counted for no atom.

## Thermal expansion and heat capacity of polymorph S14

The phonons here are calculated in the learned interatomic potential that was used for the structure search.

A harmonic crystal doesn't expand. A real one does because its frequencies change with strain, so that straining it can lower the phonons' free energy at the cost of some elastic energy. Two routes are taken. The first expands to first order about the static structure, which gives every direction. The second finds the least of the free energy over several volumes, which also gives the bulk modulus against temperature, but it keeps the static shape of the cell at each volume. Neither includes the change of frequency that the phonons' own amplitudes bring.

### Polymorph S14

The structure (P1, 46 atoms) was taken from DFT and relaxed again in the learned potential, since phonons need a structure at rest in the forces that are used. Its volume went from 20.875 to 20.482 Å³ per atom, a change of −1.9%, and the furthest that an atom moved within the cell was 0.257 Å. The conventional cell is then a = 3.069, b = 3.069 and c = 115.547 Å, with α = 89.2°, β = 89.2° and γ = 60.0°.

The force constants come from moving each of the 46 atoms of the primitive cell by ±0.02 Å along three axes, in a supercell of 3496 atoms whose shortest repeat is 26.8 Å. On a mesh of 26×26×2 wave vectors, which avoids Γ, the frequencies reach 10.12 THz and average 6.33 THz. The lowest is 0.14 THz, so none on this mesh is imaginary.

The mesh's modes are spread as follows, per atom of the crystal. Each mode is divided among the elements by their shares of its kinetic energy.

| Frequency (THz) | All | Li | Ti | Zr |
| --- | --- | --- | --- | --- |
| 0.00 to 0.34 | 0.0005 | 0.0001 | 0.0001 | 0.0003 |
| 0.34 to 0.67 | 0.0027 | 0.0010 | 0.0004 | 0.0013 |
| 0.67 to 1.01 | 0.0060 | 0.0028 | 0.0007 | 0.0025 |
| 1.01 to 1.35 | 0.0105 | 0.0058 | 0.0011 | 0.0036 |
| 1.35 to 1.69 | 0.0277 | 0.0104 | 0.0056 | 0.0117 |
| 1.69 to 2.02 | 0.0450 | 0.0149 | 0.0090 | 0.0212 |
| 2.02 to 2.36 | 0.0370 | 0.0201 | 0.0034 | 0.0135 |
| 2.36 to 2.70 | 0.0584 | 0.0282 | 0.0066 | 0.0237 |
| 2.70 to 3.04 | 0.0582 | 0.0354 | 0.0037 | 0.0191 |
| 3.04 to 3.37 | 0.0666 | 0.0458 | 0.0029 | 0.0179 |
| 3.37 to 3.71 | 0.0901 | 0.0591 | 0.0035 | 0.0276 |
| 3.71 to 4.05 | 0.0989 | 0.0830 | 0.0038 | 0.0122 |
| 4.05 to 4.39 | 0.1211 | 0.1031 | 0.0049 | 0.0130 |
| 4.39 to 4.72 | 0.1435 | 0.1194 | 0.0066 | 0.0175 |
| 4.72 to 5.06 | 0.1541 | 0.1309 | 0.0074 | 0.0159 |
| 5.06 to 5.40 | 0.1606 | 0.1247 | 0.0111 | 0.0248 |
| 5.40 to 5.73 | 0.1389 | 0.1201 | 0.0109 | 0.0078 |
| 5.73 to 6.07 | 0.1332 | 0.1213 | 0.0084 | 0.0035 |
| 6.07 to 6.41 | 0.1426 | 0.1221 | 0.0149 | 0.0056 |
| 6.41 to 6.75 | 0.1535 | 0.1263 | 0.0177 | 0.0094 |
| 6.75 to 7.08 | 0.1462 | 0.1328 | 0.0076 | 0.0058 |
| 7.08 to 7.42 | 0.1300 | 0.1293 | 0.0002 | 0.0005 |
| 7.42 to 7.76 | 0.1253 | 0.1249 | 0.0000 | 0.0004 |
| 7.76 to 8.10 | 0.1400 | 0.1396 | 0.0000 | 0.0003 |
| 8.10 to 8.43 | 0.1368 | 0.1365 | 0.0000 | 0.0003 |
| 8.43 to 8.77 | 0.1246 | 0.1242 | 0.0000 | 0.0004 |
| 8.77 to 9.11 | 0.1538 | 0.1534 | 0.0000 | 0.0004 |
| 9.11 to 9.45 | 0.2498 | 0.2491 | 0.0000 | 0.0007 |
| 9.45 to 9.78 | 0.1238 | 0.1237 | 0.0000 | 0.0001 |
| 9.78 to 10.12 | 0.0208 | 0.0208 | 0.0000 | 0.0000 |

#### Heat capacity and entropy

With x = hν/kT, a mode adds k·x²eˣ/(eˣ − 1)² to the heat capacity, k[x/(eˣ − 1) − ln(1 − e⁻ˣ)] to the entropy, and hν/2 + kT ln(1 − e⁻ˣ) to the free energy. These are averaged over the mesh, and given per atom. The mean square frequency is 44.87 THz², which corresponds to a Debye temperature of (h/k)·√(5⟨ν²⟩/3) = 415 K.

| T (K) | Free energy (meV) | Energy (meV) | Entropy (k) | Cv (k) | Cv (J/(g K)) |
| --- | --- | --- | --- | --- | --- |
| 0 | 39.25 | 39.25 | 0.0000 | 0.0000 | 0.0000 |
| 30 | 39.21 | 39.35 | 0.0555 | 0.1507 | 0.0781 |
| 40 | 39.14 | 39.55 | 0.1187 | 0.3037 | 0.1573 |
| 50 | 39.00 | 39.89 | 0.2066 | 0.4967 | 0.2573 |
| 75 | 38.24 | 41.54 | 0.5098 | 1.0364 | 0.5369 |
| 100 | 36.76 | 44.30 | 0.8757 | 1.5121 | 0.7834 |
| 125 | 34.46 | 47.97 | 1.2538 | 1.8713 | 0.9695 |
| 150 | 31.37 | 52.30 | 1.6192 | 2.1302 | 1.1036 |
| 200 | 22.93 | 62.24 | 2.2810 | 2.4519 | 1.2703 |
| 250 | 11.85 | 73.22 | 2.8489 | 2.6288 | 1.3620 |
| 300 | −1.51 | 84.79 | 3.3383 | 2.7339 | 1.4164 |
| 350 | −16.83 | 96.72 | 3.7651 | 2.8006 | 1.4510 |
| 400 | −33.88 | 108.89 | 4.1421 | 2.8454 | 1.4741 |
| 450 | −52.47 | 121.23 | 4.4792 | 2.8767 | 1.4904 |
| 500 | −72.43 | 133.67 | 4.7835 | 2.8995 | 1.5022 |
| 600 | −116.01 | 158.80 | 5.3151 | 2.9296 | 1.5178 |
| 700 | −163.81 | 184.13 | 5.7682 | 2.9480 | 1.5273 |
| 800 | −215.26 | 209.59 | 6.1627 | 2.9601 | 1.5336 |
| 900 | −269.90 | 235.13 | 6.5118 | 2.9684 | 1.5379 |
| 1000 | −327.38 | 260.74 | 6.8249 | 2.9743 | 1.5410 |

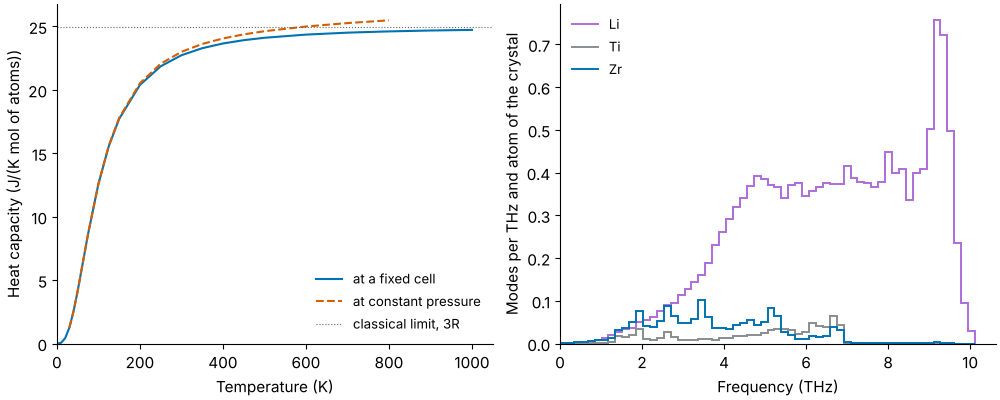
The lattice's heat capacity in S14 (left), and the density of the phonons from which it comes, divided among the elements by their shares of each mode's kinetic energy (right). The curve at constant pressure ends before the strain from warming passes 1.7% in the mean or 3% in one direction.

#### Stiffness

The cell was strained by ±0.6% in each of the six Voigt directions, with shears as engineering strains, and its atoms were relaxed each time. x, y and z are the Cartesian axes in which the conventional cell's unit vectors are a = (−1.000, 0.000, 0.001), b = (−0.500, −0.866, 0.000), c = (−0.012, −0.008, 1.000). Stresses are in GPa, and positive in tension.

| Strain | xx | yy | zz | yz | xz | xy | Energy (meV/atom) | Largest shift (Å) |
| --- | --- | --- | --- | --- | --- | --- | --- | --- |
| +xx | 0.190 | 0.111 | 0.048 | 0.002 | 0.000 | 0.000 | 0.072 | 0.023 |
| −xx | −0.196 | −0.109 | −0.048 | −0.002 | 0.000 | 0.000 | 0.074 | 0.021 |
| +yy | 0.109 | 0.193 | 0.049 | −0.002 | 0.000 | 0.000 | 0.073 | 0.021 |
| −yy | −0.112 | −0.193 | −0.047 | 0.001 | 0.000 | 0.000 | 0.073 | 0.023 |
| +zz | 0.048 | 0.048 | 0.200 | 0.000 | 0.000 | 0.000 | 0.075 | 0.022 |
| −zz | −0.049 | −0.049 | −0.198 | 0.000 | 0.000 | 0.000 | 0.075 | 0.021 |
| +yz | 0.001 | −0.001 | −0.001 | 0.037 | 0.000 | 0.000 | 0.013 | 0.020 |
| −yz | −0.002 | 0.002 | −0.001 | −0.037 | 0.000 | 0.000 | 0.013 | 0.021 |
| +xz | 0.001 | 0.000 | −0.001 | 0.000 | 0.037 | 0.002 | 0.013 | 0.020 |
| −xz | 0.001 | 0.000 | −0.001 | 0.000 | −0.037 | −0.001 | 0.013 | 0.020 |
| +xy | 0.001 | −0.001 | 0.000 | 0.000 | 0.001 | 0.041 | 0.015 | 0.023 |
| −xy | 0.001 | −0.002 | 0.000 | 0.000 | −0.002 | −0.041 | 0.015 | 0.021 |

Each column of the stiffness is the difference between two such stresses over 0.012. So C₁₁ = (0.190 − (−0.196))/0.012 = 32.2 GPa. Making the matrix symmetric and giving it the relaxed structure's symmetry changes no entry by more than 0.1 GPa.

| C (GPa) | xx | yy | zz | yz | xz | xy |
| --- | --- | --- | --- | --- | --- | --- |
| xx | 32.2 | 18.4 | 8.0 | 0.3 | 0.0 | 0.0 |
| yy | 18.4 | 32.2 | 8.0 | −0.3 | 0.0 | 0.0 |
| zz | 8.0 | 8.0 | 33.2 | 0.0 | 0.0 | 0.0 |
| yz | 0.3 | −0.3 | 0.0 | 6.1 | 0.0 | 0.0 |
| xz | 0.0 | 0.0 | 0.0 | 0.0 | 6.1 | 0.3 |
| xy | 0.0 | 0.0 | 0.0 | 0.0 | 0.3 | 6.9 |

Its least eigenvalue is 6.0 GPa, so it resists every strain. Its inverse is the compliance S, and one over the sum of S's upper left nine entries is the static bulk modulus under even pressure, 18.3 GPa.

#### Grüneisen parameters

The force constants were calculated again in each of the twelve strained cells. A mode with eigenvector e and angular frequency ω then has γᵢ = −⟨e|∂D/∂εᵢ|e⟩/(2ω²) = −∂ln ω/∂εᵢ, where D is the dynamical matrix, and its volume parameter is the mean of γ along x, y and z. The optical modes at Γ are these. Modes within 0.005 THz share their mean.

| Mode | THz | Mostly | γ xx | γ yy | γ zz | γ volume |
| --- | --- | --- | --- | --- | --- | --- |
| 4 | 0.13 | Zr 65% | −1.29 | 0.75 | 0.51 | −0.01 |
| 5 | 0.14 | Zr 65% | −1.29 | 0.75 | 0.51 | −0.01 |
| 6 | 0.29 | Li 100% | 2.43 | −3.10 | 1.01 | 0.12 |
| 7 | 0.30 | Li 84% | 0.98 | −1.43 | 1.55 | 0.37 |
| 8 | 0.32 | Zr 52% | −0.71 | −0.29 | 1.67 | 0.22 |
| 9 | 0.36 | Li 73% | −0.36 | −1.21 | 2.37 | 0.27 |
| 10 | 0.37 | Li 73% | −0.36 | −1.21 | 2.37 | 0.27 |
| 11 | 0.59 | Li 99% | −1.45 | 0.06 | 1.88 | 0.16 |
| 12 | 0.60 | Li 99% | −1.45 | 0.06 | 1.88 | 0.16 |
| 13 | 0.64 | Li 90% | −1.36 | −1.01 | 0.98 | −0.46 |
| 14 | 0.65 | Li 89% | −1.36 | −1.01 | 0.98 | −0.46 |
| 15 | 0.71 | Li 100% | −0.78 | 0.57 | −2.20 | −0.80 |
| 16 | 0.86 | Li 78% | 0.22 | −0.10 | −0.72 | −0.20 |
| 17 | 0.87 | Li 95% | −2.00 | −0.22 | 2.11 | −0.04 |
| 18 | 0.88 | Li 98% | −0.64 | −0.10 | 1.42 | 0.23 |
| 19 | 0.91 | Li 95% | −1.11 | −1.84 | 2.02 | −0.31 |
| 20 | 0.91 | Li 95% | −1.10 | −1.17 | 1.46 | −0.27 |
| 21 | 1.16 | Li 97% | −3.62 | 1.57 | 0.83 | −0.41 |
| 22 | 1.16 | Li 97% | −0.40 | −3.16 | 1.40 | −0.72 |
| 23 | 1.21 | Li 97% | −3.27 | 0.42 | 1.71 | −0.38 |
| 24 | 1.22 | Li 97% | 1.38 | −3.33 | 2.69 | 0.25 |
| 25 | 1.42 | Li 99% | 0.45 | 0.68 | −1.41 | −0.09 |
| 26 | 1.44 | Li 81% | −1.19 | −1.44 | 1.53 | −0.37 |
| 27 | 1.44 | Li 81% | −1.19 | −1.44 | 1.53 | −0.37 |
| 28 | 1.50 | Li 98% | 0.89 | −2.74 | 1.87 | 0.01 |
| 29 | 1.51 | Li 98% | −3.13 | 1.40 | 1.71 | 0.00 |
| 30 | 1.53 | Li 89% | 0.96 | 0.49 | −1.80 | −0.12 |
| 31 | 1.58 | Zr 60% | −0.86 | −2.56 | 1.10 | −0.77 |
| 32 | 1.59 | Zr 62% | −2.14 | −1.27 | 0.69 | −0.91 |
| 33 | 1.67 | Zr 65% | −1.79 | −1.76 | 0.86 | −0.90 |
| 34 | 1.68 | Zr 66% | −1.79 | −1.76 | 0.86 | −0.90 |
| 35 | 1.74 | Li 97% | −1.17 | −0.80 | 2.38 | 0.14 |
| 36 | 1.75 | Li 97% | −1.17 | −0.80 | 2.38 | 0.14 |
| 37 | 1.82 | Li 73% | 0.31 | −2.60 | 1.64 | −0.21 |
| 38 | 1.83 | Li 75% | −2.39 | 0.08 | 1.59 | −0.24 |
| 39 | 2.03 | Li 99% | −3.10 | 1.17 | 2.07 | 0.05 |
| 40 | 2.04 | Li 98% | 0.78 | −2.76 | 1.97 | 0.00 |
| 41 | 2.06 | Li 93% | −0.87 | −1.00 | 1.78 | −0.03 |
| 42 | 2.07 | Li 93% | −0.87 | −1.00 | 1.78 | −0.03 |
| 43 | 2.09 | Li 95% | 0.46 | 0.35 | −0.91 | −0.03 |
| 44 | 2.21 | Li 95% | 0.43 | 0.36 | −1.30 | −0.17 |
| 45 | 2.28 | Li 99% | −0.85 | −0.95 | 2.24 | 0.15 |
| 46 | 2.28 | Li 99% | −0.85 | −0.95 | 2.24 | 0.15 |
| 47 | 2.30 | Li 96% | −3.06 | 1.01 | 1.90 | −0.05 |
| 48 | 2.30 | Li 97% | 0.87 | −2.97 | 1.98 | −0.04 |
| 49 | 2.52 | Li 98% | −0.94 | −0.90 | 1.78 | −0.02 |
| 50 | 2.54 | Li 98% | −0.96 | −1.39 | 1.94 | −0.13 |
| 51 | 2.54 | Li 98% | −0.96 | −1.39 | 1.94 | −0.13 |
| 52 | 2.55 | Li 98% | −0.96 | −1.39 | 1.94 | −0.13 |
| 53 | 2.72 | Li 71% | −0.46 | −0.56 | −0.05 | −0.36 |
| 54 | 2.73 | Li 91% | −1.57 | −0.71 | 2.14 | −0.05 |
| 55 | 2.74 | Li 94% | −0.82 | −1.46 | 1.72 | −0.19 |
| 56 | 2.76 | Li 98% | −1.15 | −0.89 | 1.94 | −0.03 |
| 57 | 2.76 | Li 98% | −1.15 | −0.89 | 1.94 | −0.03 |
| 58 | 2.91 | Li 70% | −1.37 | −1.48 | 1.59 | −0.42 |
| 59 | 2.91 | Li 68% | −1.37 | −1.48 | 1.59 | −0.42 |
| 60 | 2.96 | Ti 71% | −2.08 | −2.07 | 0.44 | −1.24 |
| 61 | 2.96 | Ti 69% | −2.08 | −2.07 | 0.44 | −1.24 |
| 62 | 2.97 | Li 83% | −0.79 | −0.70 | 0.80 | −0.23 |
| 63 | 2.97 | Li 81% | −0.79 | −0.70 | 0.80 | −0.23 |
| 64 | 2.97 | Li 92% | −0.79 | −0.70 | 0.80 | −0.23 |
| 65 | 3.02 | Li 60% | −1.84 | −0.89 | 1.29 | −0.48 |
| 66 | 3.02 | Li 56% | −1.84 | −0.89 | 1.29 | −0.48 |
| 67 | 3.03 | Li 52% | −0.53 | −1.95 | 1.01 | −0.49 |
| 68 | 3.14 | Li 99% | −2.43 | −0.16 | 1.96 | −0.21 |
| 69 | 3.15 | Li 97% | 0.04 | −1.87 | 2.29 | 0.16 |
| 70 | 3.17 | Li 89% | −1.01 | −1.19 | 2.31 | 0.04 |
| 71 | 3.17 | Li 88% | −1.01 | −1.19 | 2.31 | 0.04 |
| 72 | 3.26 | Zr 55% | −0.51 | −0.50 | −0.33 | −0.45 |
| 73 | 3.30 | Li 98% | −1.09 | −1.05 | 2.10 | −0.01 |
| 74 | 3.30 | Li 96% | −1.09 | −1.05 | 2.10 | −0.01 |
| 75 | 3.32 | Li 95% | −1.39 | −0.93 | 2.19 | −0.04 |
| 76 | 3.32 | Li 95% | −1.39 | −0.93 | 2.19 | −0.04 |
| 77 | 3.43 | Li 97% | −1.83 | −0.36 | 2.48 | 0.09 |
| 78 | 3.44 | Li 99% | 0.05 | −1.71 | 2.48 | 0.28 |
| 79 | 3.45 | Li 97% | −2.06 | 0.13 | 2.61 | 0.23 |
| 80 | 3.47 | Li 96% | 0.16 | −1.67 | 2.34 | 0.28 |
| 81 | 3.53 | Li 99% | −2.66 | 1.09 | 2.72 | 0.38 |
| 82 | 3.54 | Li 99% | 0.16 | −1.95 | 2.61 | 0.28 |
| 83 | 3.56 | Li 98% | −1.01 | −0.60 | 2.53 | 0.31 |
| 84 | 3.57 | Li 98% | 0.01 | −1.62 | 2.65 | 0.35 |
| 85 | 3.64 | Li 99% | −0.95 | −0.87 | 2.64 | 0.28 |
| 86 | 3.64 | Li 99% | −0.95 | −0.87 | 2.64 | 0.28 |
| 87 | 3.66 | Li 99% | −0.97 | −0.98 | 2.70 | 0.25 |
| 88 | 3.66 | Li 99% | −0.97 | −0.98 | 2.70 | 0.25 |
| 89 | 3.71 | Li 99% | 1.50 | −3.10 | 2.92 | 0.44 |
| 90 | 3.72 | Li 99% | −3.18 | 1.32 | 2.88 | 0.34 |
| 91 | 3.74 | Li 99% | −0.36 | −0.86 | 2.27 | 0.35 |
| 92 | 3.74 | Li 99% | −0.41 | −0.38 | 1.52 | 0.24 |
| 93 | 3.75 | Li 99% | −0.41 | −0.38 | 1.52 | 0.24 |
| 94 | 3.78 | Li 100% | −2.94 | 1.04 | 2.87 | 0.32 |
| 95 | 3.79 | Li 100% | 0.73 | −2.64 | 2.82 | 0.30 |
| 96 | 3.79 | Li 100% | 0.73 | −2.64 | 2.82 | 0.30 |
| 97 | 3.80 | Li 99% | −2.61 | 0.60 | 2.86 | 0.28 |
| 98 | 3.83 | Li 90% | 0.36 | −0.35 | 0.56 | 0.19 |
| 99 | 3.84 | Li 96% | −0.93 | −0.35 | 2.43 | 0.38 |
| 100 | 3.85 | Li 100% | −0.93 | −0.35 | 2.43 | 0.38 |
| 101 | 3.85 | Li 100% | −1.75 | 0.08 | 2.93 | 0.42 |
| 102 | 3.86 | Li 100% | 0.40 | −2.19 | 2.97 | 0.39 |
| 103 | 3.87 | Li 100% | 0.24 | −1.96 | 3.29 | 0.52 |
| 104 | 3.88 | Li 100% | −1.26 | −0.44 | 3.11 | 0.47 |
| 105 | 3.88 | Li 100% | −1.26 | −0.44 | 3.11 | 0.47 |
| 106 | 3.89 | Li 100% | −1.43 | −0.40 | 3.33 | 0.50 |
| 107 | 4.42 | Li 98% | 0.56 | 0.66 | −0.03 | 0.40 |
| 108 | 4.48 | Li 94% | 0.28 | 0.48 | −0.38 | 0.13 |
| 109 | 5.14 | Li 97% | 0.33 | 0.49 | 0.08 | 0.30 |
| 110 | 5.19 | Li 97% | 0.54 | 0.62 | 0.03 | 0.40 |
| 111 | 5.75 | Li 79% | −0.15 | −0.15 | 0.45 | 0.05 |
| 112 | 5.84 | Li 98% | 0.35 | 0.37 | 0.36 | 0.36 |
| 113 | 6.00 | Ti 67% | −1.69 | −1.69 | 0.80 | −0.86 |
| 114 | 6.09 | Ti 62% | −1.45 | −1.55 | 0.84 | −0.72 |
| 115 | 6.46 | Li 97% | 0.37 | 0.40 | 0.70 | 0.49 |
| 116 | 6.49 | Li 94% | 0.29 | 0.34 | 0.69 | 0.44 |
| 117 | 7.01 | Li 99% | 0.44 | 0.34 | 1.11 | 0.63 |
| 118 | 7.02 | Li 98% | 0.31 | 0.39 | 0.97 | 0.56 |
| 119 | 7.50 | Li 99% | 0.50 | 0.42 | 1.22 | 0.71 |
| 120 | 7.55 | Li 99% | 0.37 | 0.39 | 1.15 | 0.64 |
| 121 | 7.95 | Li 99% | 0.42 | 0.45 | 1.58 | 0.81 |
| 122 | 7.98 | Li 99% | 0.49 | 0.42 | 1.48 | 0.80 |
| 123 | 8.35 | Li 99% | 0.44 | 0.48 | 1.70 | 0.87 |
| 124 | 8.36 | Li 100% | 0.46 | 0.56 | 1.74 | 0.92 |
| 125 | 8.69 | Li 99% | 0.52 | 0.55 | 1.94 | 1.00 |
| 126 | 8.71 | Li 99% | 0.45 | 0.49 | 1.85 | 0.93 |
| 127 | 8.95 | Li 99% | 0.59 | 0.58 | 1.94 | 1.04 |
| 128 | 8.96 | Li 99% | 0.60 | 0.55 | 2.05 | 1.07 |
| 129 | 9.17 | Li 99% | 0.71 | 0.57 | 2.16 | 1.15 |
| 130 | 9.19 | Li 99% | 0.61 | 0.63 | 2.20 | 1.15 |
| 131 | 9.32 | Li 99% | 0.66 | 0.73 | 2.24 | 1.21 |
| 132 | 9.35 | Li 99% | 0.67 | 0.64 | 2.23 | 1.18 |
| 133 | 9.44 | Li 99% | 0.60 | 0.62 | 2.38 | 1.20 |
| 134 | 9.45 | Li 99% | 0.71 | 0.59 | 2.35 | 1.22 |
| 135 | 9.51 | Li 100% | 0.69 | 0.72 | 2.48 | 1.30 |
| 136 | 9.52 | Li 99% | 0.69 | 0.66 | 2.44 | 1.26 |
| 137 | 9.55 | Li 100% | 0.66 | 0.71 | 2.54 | 1.30 |
| 138 | 9.56 | Li 100% | 0.64 | 0.70 | 2.60 | 1.31 |

Over the whole mesh, with the branches numbered by frequency at each wave vector:

| Branch | Range (THz) | Mean γ | Its standard deviation | Heat capacity at 300 K (k) | Mostly |
| --- | --- | --- | --- | --- | --- |
| 1 | 0.14 to 2.11 | 4.67 | 4.01 | 0.995 | Zr 64% |
| 2 | 0.17 to 2.29 | 2.57 | 2.05 | 0.993 | Zr 65% |
| 3 | 0.20 to 2.69 | −1.05 | 0.88 | 0.989 | Zr 70% |
| 4 | 0.27 to 2.82 | −0.81 | 0.77 | 0.988 | Zr 72% |
| 5 | 0.33 to 3.70 | 0.50 | 0.86 | 0.982 | Zr 72% |
| 6 | 0.35 to 3.83 | 0.37 | 0.73 | 0.981 | Zr 71% |
| 7 | 0.37 to 4.67 | 0.26 | 0.43 | 0.979 | Zr 67% |
| 8 | 0.41 to 4.72 | 0.22 | 0.41 | 0.978 | Zr 67% |
| 9 | 0.53 to 4.76 | 0.09 | 0.17 | 0.974 | Li 87% |
| 10 | 0.55 to 4.88 | 0.11 | 0.14 | 0.973 | Li 88% |
| 11 | 0.63 to 4.93 | 0.10 | 0.12 | 0.972 | Li 88% |
| 12 | 0.66 to 4.94 | 0.08 | 0.12 | 0.971 | Li 91% |
| 13 | 0.68 to 4.96 | 0.12 | 0.18 | 0.969 | Li 86% |
| 14 | 0.69 to 4.99 | 0.12 | 0.16 | 0.969 | Li 90% |
| 15 | 0.84 to 5.04 | 0.14 | 0.15 | 0.968 | Li 91% |
| 16 | 0.90 to 5.05 | 0.15 | 0.15 | 0.968 | Li 90% |
| 17 | 0.91 to 5.08 | 0.15 | 0.18 | 0.967 | Li 84% |
| 18 | 0.93 to 5.13 | 0.17 | 0.19 | 0.966 | Li 88% |
| 19 | 0.96 to 5.17 | 0.17 | 0.21 | 0.965 | Li 81% |
| 20 | 0.99 to 5.21 | 0.18 | 0.19 | 0.964 | Li 82% |
| 21 | 1.19 to 5.22 | 0.19 | 0.18 | 0.964 | Li 87% |
| 22 | 1.22 to 5.29 | 0.20 | 0.17 | 0.963 | Li 82% |
| 23 | 1.23 to 5.35 | 0.23 | 0.20 | 0.962 | Li 81% |
| 24 | 1.27 to 5.56 | 0.22 | 0.18 | 0.961 | Li 82% |
| 25 | 1.46 to 5.58 | 0.25 | 0.21 | 0.960 | Li 77% |
| 26 | 1.46 to 5.61 | 0.27 | 0.20 | 0.960 | Li 82% |
| 27 | 1.48 to 5.65 | 0.26 | 0.22 | 0.959 | Li 79% |
| 28 | 1.51 to 5.66 | 0.28 | 0.19 | 0.958 | Li 81% |
| 29 | 1.55 to 5.68 | 0.28 | 0.20 | 0.957 | Li 81% |
| 30 | 1.57 to 5.69 | 0.28 | 0.22 | 0.956 | Li 71% |
| 31 | 1.61 to 5.73 | 0.32 | 0.24 | 0.955 | Li 73% |
| 32 | 1.64 to 5.81 | 0.32 | 0.24 | 0.954 | Li 74% |
| 33 | 1.67 to 5.84 | 0.34 | 0.22 | 0.953 | Li 80% |
| 34 | 1.70 to 5.89 | 0.37 | 0.21 | 0.952 | Li 74% |
| 35 | 1.77 to 5.96 | 0.39 | 0.17 | 0.951 | Li 80% |
| 36 | 1.81 to 6.04 | 0.39 | 0.19 | 0.950 | Li 80% |
| 37 | 1.83 to 6.08 | 0.41 | 0.17 | 0.949 | Li 78% |
| 38 | 1.87 to 6.14 | 0.40 | 0.16 | 0.949 | Li 79% |
| 39 | 2.05 to 6.24 | 0.42 | 0.17 | 0.947 | Li 81% |
| 40 | 2.08 to 6.42 | 0.43 | 0.17 | 0.946 | Li 80% |
| 41 | 2.09 to 6.48 | 0.44 | 0.18 | 0.945 | Li 79% |
| 42 | 2.11 to 6.56 | 0.44 | 0.19 | 0.944 | Li 79% |
| 43 | 2.13 to 6.57 | 0.45 | 0.20 | 0.943 | Li 78% |
| 44 | 2.22 to 6.59 | 0.46 | 0.21 | 0.942 | Li 76% |
| 45 | 2.29 to 6.67 | 0.45 | 0.19 | 0.941 | Li 83% |
| 46 | 2.31 to 6.71 | 0.45 | 0.20 | 0.940 | Li 87% |
| 47 | 2.33 to 6.76 | 0.42 | 0.22 | 0.939 | Li 83% |
| 48 | 2.35 to 6.81 | 0.45 | 0.22 | 0.938 | Li 84% |
| 49 | 2.54 to 6.84 | 0.42 | 0.25 | 0.936 | Li 82% |
| 50 | 2.56 to 6.97 | 0.45 | 0.21 | 0.935 | Li 88% |
| 51 | 2.59 to 7.08 | 0.48 | 0.20 | 0.934 | Li 88% |
| 52 | 2.59 to 7.10 | 0.48 | 0.20 | 0.933 | Li 86% |
| 53 | 2.74 to 7.16 | 0.48 | 0.24 | 0.932 | Li 84% |
| 54 | 2.75 to 7.35 | 0.49 | 0.24 | 0.931 | Li 82% |
| 55 | 2.77 to 7.75 | 0.51 | 0.22 | 0.930 | Li 82% |
| 56 | 2.79 to 7.85 | 0.51 | 0.24 | 0.929 | Li 81% |
| 57 | 2.81 to 7.91 | 0.52 | 0.23 | 0.928 | Li 85% |
| 58 | 2.90 to 7.91 | 0.52 | 0.25 | 0.927 | Li 85% |
| 59 | 2.92 to 7.98 | 0.54 | 0.24 | 0.926 | Li 90% |
| 60 | 2.95 to 8.00 | 0.53 | 0.22 | 0.925 | Li 89% |
| 61 | 2.98 to 8.01 | 0.55 | 0.23 | 0.924 | Li 90% |
| 62 | 2.98 to 8.04 | 0.56 | 0.22 | 0.923 | Li 91% |
| 63 | 2.99 to 8.04 | 0.58 | 0.21 | 0.922 | Li 94% |
| 64 | 3.02 to 8.05 | 0.54 | 0.25 | 0.921 | Li 88% |
| 65 | 3.04 to 8.06 | 0.53 | 0.31 | 0.920 | Li 88% |
| 66 | 3.06 to 8.07 | 0.57 | 0.23 | 0.919 | Li 91% |
| 67 | 3.12 to 8.07 | 0.56 | 0.28 | 0.918 | Li 91% |
| 68 | 3.15 to 8.08 | 0.59 | 0.26 | 0.917 | Li 92% |
| 69 | 3.19 to 8.08 | 0.56 | 0.25 | 0.916 | Li 91% |
| 70 | 3.20 to 8.10 | 0.57 | 0.28 | 0.915 | Li 90% |
| 71 | 3.21 to 8.12 | 0.63 | 0.21 | 0.913 | Li 96% |
| 72 | 3.26 to 8.13 | 0.63 | 0.20 | 0.913 | Li 96% |
| 73 | 3.31 to 8.14 | 0.62 | 0.23 | 0.912 | Li 95% |
| 74 | 3.34 to 8.16 | 0.63 | 0.22 | 0.911 | Li 95% |
| 75 | 3.35 to 8.17 | 0.63 | 0.20 | 0.910 | Li 96% |
| 76 | 3.37 to 8.17 | 0.63 | 0.23 | 0.909 | Li 96% |
| 77 | 3.44 to 8.18 | 0.61 | 0.26 | 0.908 | Li 94% |
| 78 | 3.47 to 8.21 | 0.64 | 0.22 | 0.907 | Li 96% |
| 79 | 3.48 to 8.23 | 0.66 | 0.20 | 0.907 | Li 97% |
| 80 | 3.51 to 8.23 | 0.65 | 0.20 | 0.906 | Li 97% |
| 81 | 3.56 to 8.26 | 0.68 | 0.16 | 0.905 | Li 99% |
| 82 | 3.58 to 8.27 | 0.68 | 0.16 | 0.904 | Li 99% |
| 83 | 3.59 to 8.29 | 0.68 | 0.18 | 0.902 | Li 98% |
| 84 | 3.61 to 8.31 | 0.69 | 0.17 | 0.901 | Li 98% |
| 85 | 3.66 to 8.31 | 0.70 | 0.18 | 0.900 | Li 98% |
| 86 | 3.67 to 8.33 | 0.71 | 0.18 | 0.899 | Li 98% |
| 87 | 3.69 to 8.35 | 0.72 | 0.17 | 0.896 | Li 98% |
| 88 | 3.71 to 8.38 | 0.72 | 0.18 | 0.896 | Li 98% |
| 89 | 3.73 to 8.39 | 0.74 | 0.18 | 0.894 | Li 98% |
| 90 | 3.75 to 8.40 | 0.73 | 0.18 | 0.893 | Li 97% |
| 91 | 3.76 to 8.42 | 0.74 | 0.20 | 0.891 | Li 97% |
| 92 | 3.77 to 8.44 | 0.75 | 0.20 | 0.890 | Li 97% |
| 93 | 3.79 to 8.46 | 0.77 | 0.16 | 0.888 | Li 99% |
| 94 | 3.80 to 8.47 | 0.77 | 0.17 | 0.887 | Li 98% |
| 95 | 3.81 to 8.50 | 0.76 | 0.18 | 0.885 | Li 98% |
| 96 | 3.83 to 8.62 | 0.77 | 0.20 | 0.884 | Li 97% |
| 97 | 3.84 to 8.74 | 0.80 | 0.14 | 0.882 | Li 99% |
| 98 | 3.85 to 8.78 | 0.79 | 0.16 | 0.881 | Li 98% |
| 99 | 3.86 to 9.13 | 0.85 | 0.19 | 0.878 | Li 98% |
| 100 | 3.87 to 9.20 | 0.85 | 0.16 | 0.877 | Li 99% |
| 101 | 3.89 to 9.22 | 0.87 | 0.17 | 0.876 | Li 99% |
| 102 | 3.89 to 9.22 | 0.87 | 0.16 | 0.875 | Li 99% |
| 103 | 3.90 to 9.24 | 0.89 | 0.18 | 0.874 | Li 99% |
| 104 | 3.92 to 9.25 | 0.89 | 0.18 | 0.873 | Li 99% |
| 105 | 3.93 to 9.27 | 0.91 | 0.16 | 0.872 | Li 99% |
| 106 | 3.94 to 9.28 | 0.90 | 0.16 | 0.871 | Li 99% |
| 107 | 4.43 to 9.32 | 0.92 | 0.18 | 0.869 | Li 99% |
| 108 | 4.48 to 9.33 | 0.92 | 0.19 | 0.868 | Li 99% |
| 109 | 5.15 to 9.35 | 0.93 | 0.17 | 0.866 | Li 100% |
| 110 | 5.19 to 9.38 | 0.92 | 0.20 | 0.865 | Li 99% |
| 111 | 5.76 to 9.41 | 0.90 | 0.21 | 0.863 | Li 99% |
| 112 | 5.83 to 9.44 | 0.92 | 0.19 | 0.863 | Li 99% |
| 113 | 6.02 to 9.48 | 0.82 | 0.51 | 0.861 | Li 92% |
| 114 | 6.08 to 9.48 | 0.81 | 0.51 | 0.861 | Li 92% |
| 115 | 6.46 to 9.49 | 0.94 | 0.18 | 0.859 | Li 100% |
| 116 | 6.49 to 9.51 | 0.94 | 0.19 | 0.858 | Li 99% |
| 117 | 7.01 to 9.58 | 0.95 | 0.13 | 0.855 | Li 100% |
| 118 | 7.02 to 9.59 | 0.94 | 0.15 | 0.855 | Li 100% |
| 119 | 7.48 to 9.61 | 0.97 | 0.12 | 0.852 | Li 100% |
| 120 | 7.54 to 9.61 | 0.95 | 0.13 | 0.851 | Li 100% |
| 121 | 7.92 to 9.63 | 0.99 | 0.09 | 0.848 | Li 100% |
| 122 | 7.96 to 9.64 | 1.00 | 0.10 | 0.847 | Li 100% |
| 123 | 8.29 to 9.65 | 1.02 | 0.08 | 0.844 | Li 100% |
| 124 | 8.30 to 9.69 | 1.02 | 0.07 | 0.843 | Li 100% |
| 125 | 8.61 to 9.70 | 1.04 | 0.05 | 0.840 | Li 100% |
| 126 | 8.62 to 9.73 | 1.04 | 0.05 | 0.839 | Li 100% |
| 127 | 8.80 to 9.75 | 1.06 | 0.05 | 0.837 | Li 100% |
| 128 | 8.81 to 9.78 | 1.06 | 0.05 | 0.837 | Li 100% |
| 129 | 8.97 to 9.79 | 1.08 | 0.03 | 0.834 | Li 100% |
| 130 | 8.98 to 9.80 | 1.09 | 0.03 | 0.834 | Li 100% |
| 131 | 9.04 to 9.85 | 1.09 | 0.04 | 0.832 | Li 100% |
| 132 | 9.08 to 9.87 | 1.09 | 0.05 | 0.832 | Li 100% |
| 133 | 9.10 to 9.88 | 1.10 | 0.04 | 0.831 | Li 100% |
| 134 | 9.11 to 9.89 | 1.10 | 0.06 | 0.830 | Li 100% |
| 135 | 9.12 to 9.93 | 1.10 | 0.06 | 0.829 | Li 100% |
| 136 | 9.14 to 10.02 | 1.13 | 0.05 | 0.828 | Li 100% |
| 137 | 9.17 to 10.06 | 1.17 | 0.06 | 0.827 | Li 100% |
| 138 | 9.19 to 10.12 | 1.19 | 0.06 | 0.826 | Li 100% |

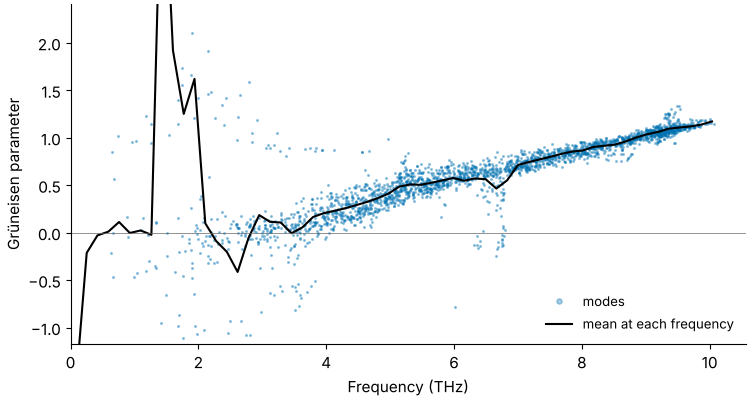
The volume Grüneisen parameters of 2,500 modes of S14 picked at random from the mesh, of which 39 lie outside the plot. A positive one softens as the crystal swells. Modes with a negative one hold 7.2% of the heat capacity at 300 K.

#### Expansion to first order

Warming at a fixed cell builds up a thermal pressure, positive in compression, whose slope with temperature is Σ c·γᵢ/V over the modes, where c is a mode's heat capacity. Letting the cell yield turns that into α = S·Σ c·γ/V. At 300 K, Cv = 2.7339 k per atom and V = 20.482 Å³ per atom, so Cv/V = 1.8429 MPa/K.

| Direction | γ, weighted by heat capacity | Thermal pressure's slope (MPa/K) | α (10⁻⁶/K) |
| --- | --- | --- | --- |
| xx | 0.687 | 1.265 | 22.09 |
| yy | 0.691 | 1.274 | 22.76 |
| zz | 0.500 | 0.922 | 16.96 |
| yz | 0.004 | 0.008 | 1.33 |
| xz | 0.003 | 0.005 | 0.88 |
| xy | 0.000 | 0.000 | −0.09 |

The first three add up to a volume coefficient of 61.8×10⁻⁶/K, and the shears are engineering strains. The tensor's principal values are 16.9, 22.1, 22.8×10⁻⁶/K. Zero-point motion alone swells the static cell by 1.22% in volume. The heat capacity at constant pressure adds T·V·α·C·α, which is 0.0323 k per atom at 300 K.

| T (K) | γ = αBV/Cv | α along a (10⁻⁶/K) | along b | along c | α volume | Volume over the static one (%) | Cp (J/(K mol of atoms)) |
| --- | --- | --- | --- | --- | --- | --- | --- |
| 30 | 0.502 | 2.57 | 2.68 | −2.44 | 2.79 | 1.219 | 1.253 |
| 40 | 0.414 | 3.68 | 3.87 | −2.92 | 4.64 | 1.223 | 2.526 |
| 50 | 0.404 | 4.92 | 5.17 | −2.71 | 7.41 | 1.229 | 4.131 |
| 75 | 0.461 | 8.57 | 8.91 | 0.07 | 17.63 | 1.259 | 8.624 |
| 100 | 0.513 | 12.11 | 12.49 | 3.94 | 28.66 | 1.317 | 12.594 |
| 125 | 0.547 | 14.93 | 15.34 | 7.40 | 37.83 | 1.401 | 15.604 |
| 150 | 0.569 | 17.03 | 17.46 | 10.11 | 44.77 | 1.505 | 17.785 |
| 200 | 0.593 | 19.70 | 20.14 | 13.67 | 53.72 | 1.753 | 20.523 |
| 250 | 0.605 | 21.19 | 21.65 | 15.71 | 58.77 | 2.035 | 22.060 |
| 300 | 0.612 | 22.09 | 22.55 | 16.94 | 61.81 | 2.337 | 22.999 |
| 350 | 0.616 | 22.66 | 23.12 | 17.74 | 63.76 | 2.652 | 23.618 |
| 400 | 0.619 | 23.04 | 23.51 | 18.27 | 65.07 | 2.974 | 24.053 |
| 450 | 0.621 | 23.31 | 23.78 | 18.65 | 65.99 | 3.302 | 24.375 |
| 500 | 0.623 | 23.51 | 23.98 | 18.92 | 66.66 | 3.633 | 24.626 |
| 600 | 0.624 | 23.77 | 24.24 | 19.29 | 67.55 | 4.305 | 24.996 |
| 700 | 0.625 | 23.93 | 24.40 | 19.51 | 68.09 | 4.983 | 25.267 |
| 800 | 0.626 | 24.03 | 24.51 | 19.66 | 68.45 | 5.666 | 25.483 |

Under 30 K the mesh is too coarse for the few modes that count. By 900 K the strain from warming has passed 1.7% in the mean or 3% in one direction, and a theory of first order gives no value.

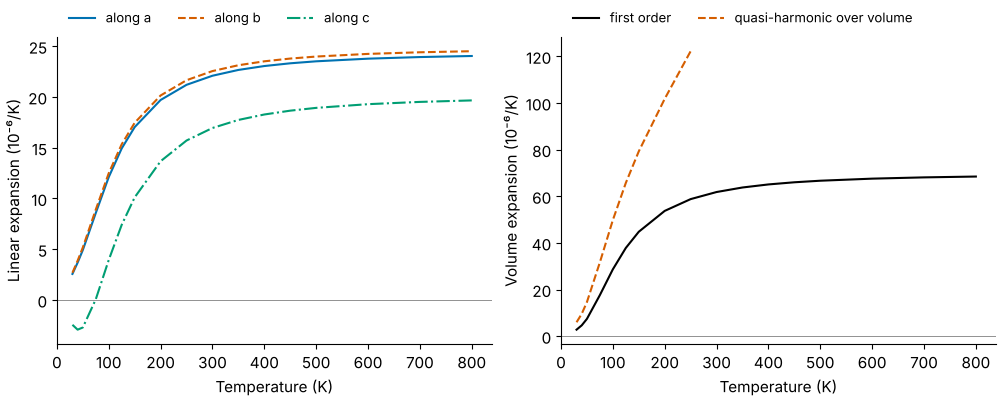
The coefficients of thermal expansion of S14, along the conventional cell's axes to first order (left) and of its volume (right). The first-order curves end before the strain from warming passes 1.7% in the mean or 3% in one direction. The quasi-harmonic curve ends where its least free energy leaves the volumes in the fit, or at 1,000 K.

#### The quasi-harmonic approximation over volume

At each of these volumes the cell's shape and the atoms were relaxed in the static potential, and the phonons were calculated again. Energies are in meV per atom, the static one being measured from the static minimum.

| Change (%) | Volume (Å³/atom) | Static energy | Static pressure (GPa) | Lowest mode (THz) | Mean (THz) | Phonons' free energy at 0 K | 300 K | 600 K | 900 K | In the fit |
| --- | --- | --- | --- | --- | --- | --- | --- | --- | --- | --- |
| −3.5 | 19.765 | 1.47 | 0.666 | 0.15 | 6.492 | 40.27 | 0.43 | −112.46 | −264.65 | yes |
| −2.0 | 20.072 | 0.47 | 0.372 | 0.15 | 6.416 | 39.80 | −0.46 | −114.09 | −267.06 | yes |
| −1.0 | 20.277 | 0.12 | 0.184 | 0.15 | 6.371 | 39.53 | −0.98 | −115.04 | −268.46 | yes |
| 0.0 | 20.482 | 0.00 | 0.000 | 0.15 | 6.327 | 39.25 | −1.51 | −116.01 | −269.89 | yes |
| 1.0 | 20.687 | 0.12 | −0.181 | 0.15 | 6.280 | 38.96 | −2.07 | −117.05 | −271.43 | yes |
| 2.0 | 20.892 | 0.46 | −0.361 | 0.16 | 6.225 | 38.62 | −2.75 | −118.31 | −273.29 | yes |
| 3.5 | 21.199 | 1.41 | −0.627 | 0.14 | 6.117 | 37.94 | −4.17 | −120.95 | −277.20 | yes |
| 5.0 | 21.506 | 2.86 | −0.880 | 0.11i | 5.976 | 37.07 | −6.08 | −124.49 | −282.41 | no |
| 7.0 | 21.916 | 5.50 | −1.178 | 0.93i | 5.697 | 35.35 | −9.83 | −131.42 | −292.55 | no |
| 9.5 | 22.428 | 9.77 | −1.481 | 1.35i | 5.477 | 33.99 | −12.88 | −137.10 | −300.92 | no |

Modes that are imaginary or under 0.1 THz are left out of the sums, and take their entropy with them. So the fit uses the longest run of volumes round the static one in which a real lowest mode keeps a third of its frequency, the share that is left out changes by under 0.05%, the cell relaxed, and the results lie on smooth curves.

The static energy is fitted by a third-order Birch–Murnaghan curve, which gives the calculated pressures within 0.01 GPa, and the phonons' free energy by a parabola, which misses it at 300 K by at most 0.128 meV per atom. Their sum F is least at the equilibrium volume. There B = V·∂²F/∂V², α = (∂s/∂V)/B with s the entropy, and Cp = Cv + T·V·B·α².

| T (K) | Volume (Å³/atom) | B (GPa) | α volume (10⁻⁶/K) | The same to first order | Cp (J/(K mol of atoms)) |
| --- | --- | --- | --- | --- | --- |
| 0 | 20.7974 | 16.3 | 0.0 | 0.0 | 0.000 |
| 50 | 20.8028 | 16.2 | 14.6 | 7.4 | 4.211 |
| 75 | 20.8146 | 16.1 | 31.7 | 17.6 | 8.789 |
| 100 | 20.8361 | 15.9 | 49.8 | 28.7 | 12.818 |
| 125 | 20.8662 | 15.6 | 65.7 | 37.8 | 15.870 |
| 150 | 20.9042 | 15.3 | 79.2 | 44.8 | 18.093 |
| 200 | 20.9992 | 14.5 | 101.8 | 53.7 | 20.948 |
| 250 | 21.1171 | 13.7 | 122.2 | 58.8 | 22.673 |

By 300 K the least free energy has left the volumes in the fit, and no value is given.

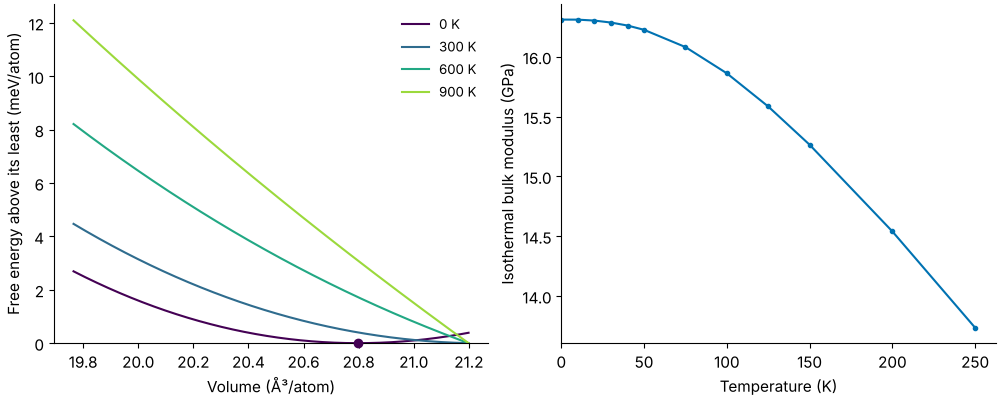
The fitted quasi-harmonic free energy of S14 against volume, each curve measured from its own lowest value, with a dot on each minimum that lies inside the range (left). The bulk modulus is the curvature at the minimum (right).

#### Error bars

The first-order calculation was repeated with a supercell of 1794 atoms, a mesh of 18×18×2 and strains of ±1.0%. Its lowest mode is 0.22 THz. At 300 K the two runs give the following.

| Run | α along a (10⁻⁶/K) | along b | along c | α volume | γ = αBV/Cv | Static B (GPa) | Cp (J/(K mol of atoms)) | Entropy (J/(K mol of atoms)) |
| --- | --- | --- | --- | --- | --- | --- | --- | --- |
| Main | 22.09 | 22.55 | 16.94 | 61.81 | 0.61 | 18.25 | 23.00 | 27.76 |
| Repeated | 22.37 | 22.84 | 16.69 | 62.12 | 0.62 | 18.28 | 23.00 | 27.76 |

The route over volume ends at 250 K, so the two theories' difference there is carried to 300 K in proportion to the temperature.

| Value | Source | Arithmetic | Change |
| --- | --- | --- | --- |
| Volume expansion, first order (10⁻⁶/K) | supercell, mesh and strain | 62.12 − 61.81 | 0.31 |
| Volume expansion, first order (10⁻⁶/K) | the two theories | (122.19 − 58.77) × 300/250 | 76.10 |
| Grüneisen parameter, αBV/Cv | supercell, mesh and strain | 0.62 − 0.61 | 0.01 |
| Grüneisen parameter, αBV/Cv | the two theories | 76.10 × 0.0099, which is BV/Cv in 10⁶ K | 0.75 |
| Cp (J/(K mol of atoms)) | supercell, mesh and strain | 23.00 − 23.00 | 0.00 |
| Cp (J/(K mol of atoms)) | the expansion's bar | 2 × 76.10/61.81 × 0.27, which is Cp − Cv | 0.66 |
| Vibrational entropy (J/(K mol of atoms)) | supercell, mesh and strain | 27.76 − 27.76 | 0.00 |
| Static bulk modulus (GPa) | supercell, mesh and strain | 18.28 − 18.25 | 0.03 |

A value's bar is the root of the sum of the squares of its changes, and at least one in the last place that is printed.

### The polymorph's values

| At 300 K | Value | Error bar | The bar covers |
| --- | --- | --- | --- |
| Volume expansion, first order (10⁻⁶/K) | 61.8 | ±76.1 | supercell, mesh and strain; the two theories |
| Grüneisen parameter, αBV/Cv | 0.61 | ±0.75 | supercell, mesh and strain; the two theories |
| Cp (J/(K mol of atoms)) | 23.00 | ±0.66 | supercell, mesh and strain; the expansion's bar |
| Vibrational entropy (J/(K mol of atoms)) | 27.76 | ±0.01 | supercell, mesh and strain |
| Static bulk modulus (GPa) | 18.3 | ±0.1 | supercell, mesh and strain |
| Cp (J/(g K)) | 1.433 | ±0.041 | supercell, mesh and strain; the expansion's bar |
| Debye temperature of the hot limit, from the mean square frequency (K) | 415 | not calculated | nothing |

The linear expansion of S14 at 300 K, to first order and in 10⁻⁶/K, is:

| Run | Along a | Along b | Along c | Least principal value | Middle | Greatest |
| --- | --- | --- | --- | --- | --- | --- |
| Main | 22.1 | 22.5 | 16.9 | 16.9 | 22.1 | 22.8 |
| Repeated with other settings | 22.4 | 22.8 | 16.7 | 16.7 | 22.4 | 23.1 |

As a test, six supercells were drawn from the harmonic phonons' own distribution of displacements, with zero-point motion. This is the rms force that the harmonic constants miss in them, as a share of the whole, at the first of 100, 300 and 600 K where it passes 40%. The test's supercell is smaller than the phonons', and has harmonic constants of its own. A large share need not shift an element's mean frequency much.

| T (K) | All atoms of S14 | Li | Ti | Zr |
| --- | --- | --- | --- | --- |
| 600 | 42% | 43% | 48% | 34% |

No bar covers anharmonicity beyond the quasi-harmonic level or the functional's error. Even at 100 K the two routes give 28.7 and 49.8 × 10⁻⁶/K for S14, so their difference may be partly numerical. With the force constants interpolated between the supercell's own wave vectors, S14 has imaginary modes down to 0.04i THz, which are left out of any sum that meets them. They may be artefacts of that interpolation. In S14 42% of the rms force at 600 K isn't harmonic, so its values at that temperature and above are rough. Values above room temperature assume that the phase survives. The electrons' heat capacity is left out.

## Thermal conductivity of the lattice of polymorph S14

The phonons here are calculated in the learned interatomic potential that was used for the structure search.

Phonons carry heat in two ways. Each mode travels as a particle until it is scattered, which gives κ = Σ c·v·v·τ/V from its heat capacity c, group velocity v and lifetime τ. Where branches lie closer together than their widths, heat also passes between them like a wave. That second part, the coherence, comes from the terms of the Green–Kubo formula that join two different branches at one wave vector, each weighted by a Lorentzian of their difference in frequency with the sum of their widths. It is negligible in simple crystals, but its share grows with temperature, and it can dominate in large or soft cells. Both need the modes' widths, and so the cubic part of the energy.

### Polymorph S14

The structure (46 atoms in the primitive cell) is at rest in the potential, and its harmonic constants come from a supercell of 3496 atoms.

#### How anharmonic it is

Six supercells were drawn at each temperature from the harmonic phonons' own distribution of displacements, with zero-point motion and without modes under 0.3 THz. The measure is the rms of the force that the harmonic constants miss, over the rms of the whole force. The test's supercell is smaller than the phonons', and has harmonic constants of its own. Perturbation theory is taken here to be rough where that passes 0.4.

| T (K) | All atoms | Li | Ti | Zr |
| --- | --- | --- | --- | --- |
| 100 | 0.204 | 0.216 | 0.214 | 0.153 |
| 300 | 0.305 | 0.318 | 0.346 | 0.243 |
| 600 | 0.421 | 0.433 | 0.478 | 0.335 |

#### Third-order force constants

Each atom of the primitive cell was moved by ±0.03 Å along each axis, together with each atom within 5.80 Å of it, in a supercell of 598 atoms. That took 68,040 supercells. From the force F on a third atom, Φ = −[F(+,+) − F(+,−) − F(−,+) + F(−,−)]/(4h²), where h is the step. The constants were kept for the 55,606 ordered sets of three atoms, the first in the primitive cell, that all lie within that range of one another. They should not depend on the order of the three, and averaging over the orders changed them by 3.54%. They should also sum to zero over any one atom, since moving the whole crystal costs nothing. The cut-off breaks that rule slightly, and restoring it changed them by 2.30%.

#### Widths

A mode decays into two others, or merges with one, at a rate given by the golden rule, and its width is that rate over 2π. The sum runs over a mesh of 147 wave vectors, of which 74 are distinct, with tetrahedra for the conservation of energy. Natural isotopes add a width that doesn't depend on temperature. Widths here are full widths in THz, and a lifetime is τ = 1/(2π × width). These are the optical modes at Γ. The rule fails for a mode that is wider than its frequency, and overstates the isotopes' width in a flat branch.

| Mode | THz | Width at 100 K | 300 K | 600 K | From isotopes | Lifetime at 300 K (ps) |
| --- | --- | --- | --- | --- | --- | --- |
| 4 | 0.13 | 0.0007 | 0.0030 | 0.0063 | 0.0000 | 52.2 |
| 5 | 0.14 | 0.0006 | 0.0027 | 0.0056 | 0.0000 | 58.7 |
| 6 | 0.29 | 0.0015 | 0.0064 | 0.0133 | 0.0000 | 24.9 |
| 7 | 0.30 | 0.0013 | 0.0055 | 0.0116 | 0.0000 | 28.7 |
| 8 | 0.32 | 0.0005 | 0.0024 | 0.0051 | 0.0000 | 65.7 |
| 9 | 0.36 | 0.0025 | 0.0105 | 0.0219 | 0.0000 | 15.1 |
| 10 | 0.37 | 0.0024 | 0.0102 | 0.0213 | 0.0000 | 15.5 |
| 11 | 0.59 | 0.0048 | 0.0202 | 0.0421 | 0.0000 | 7.86 |
| 12 | 0.60 | 0.0046 | 0.0194 | 0.0404 | 0.0000 | 8.19 |
| 13 | 0.64 | 0.0068 | 0.0281 | 0.0584 | 0.0000 | 5.66 |
| 14 | 0.65 | 0.0063 | 0.0260 | 0.0539 | 0.0000 | 6.13 |
| 15 | 0.71 | 0.0010 | 0.0048 | 0.0102 | 0.0000 | 33.3 |
| 16 | 0.86 | 0.0028 | 0.0126 | 0.0265 | 0.0000 | 12.6 |
| 17 | 0.87 | 0.0086 | 0.0362 | 0.0751 | 0.0000 | 4.40 |
| 18 | 0.88 | 0.0098 | 0.0404 | 0.0839 | 0.0000 | 3.94 |
| 19 | 0.91 | 0.0122 | 0.0490 | 0.1013 | 0.0000 | 3.25 |
| 20 | 0.91 | 0.0119 | 0.0484 | 0.1004 | 0.0000 | 3.28 |
| 21 | 1.16 | 0.0218 | 0.0873 | 0.1806 | 0.0000 | 1.82 |
| 22 | 1.16 | 0.0198 | 0.0790 | 0.1634 | 0.0000 | 2.01 |
| 23 | 1.21 | 0.0188 | 0.0764 | 0.1583 | 0.0000 | 2.08 |
| 24 | 1.22 | 0.0164 | 0.0684 | 0.1420 | 0.0000 | 2.33 |
| 25 | 1.42 | 0.0030 | 0.0162 | 0.0347 | 0.0000 | 9.82 |
| 26 | 1.44 | 0.0159 | 0.0691 | 0.1440 | 0.0000 | 2.30 |
| 27 | 1.44 | 0.0151 | 0.0661 | 0.1380 | 0.0000 | 2.41 |
| 28 | 1.50 | 0.0189 | 0.0822 | 0.1717 | 0.0001 | 1.93 |
| 29 | 1.51 | 0.0188 | 0.0825 | 0.1723 | 0.0001 | 1.93 |
| 30 | 1.53 | 0.0037 | 0.0203 | 0.0435 | 0.0001 | 7.81 |
| 31 | 1.58 | 0.0134 | 0.0575 | 0.1196 | 0.0001 | 2.76 |
| 32 | 1.59 | 0.0135 | 0.0578 | 0.1203 | 0.0001 | 2.75 |
| 33 | 1.67 | 0.0148 | 0.0630 | 0.1311 | 0.0002 | 2.52 |
| 34 | 1.68 | 0.0144 | 0.0616 | 0.1282 | 0.0002 | 2.58 |
| 35 | 1.74 | 0.0231 | 0.1044 | 0.2189 | 0.0001 | 1.52 |
| 36 | 1.75 | 0.0241 | 0.1089 | 0.2282 | 0.0001 | 1.46 |
| 37 | 1.82 | 0.0203 | 0.0904 | 0.1892 | 0.0002 | 1.76 |
| 38 | 1.83 | 0.0212 | 0.0948 | 0.1985 | 0.0002 | 1.67 |
| 39 | 2.03 | 0.0304 | 0.1389 | 0.2917 | 0.0002 | 1.14 |
| 40 | 2.04 | 0.0292 | 0.1313 | 0.2751 | 0.0002 | 1.21 |
| 41 | 2.06 | 0.0294 | 0.1331 | 0.2791 | 0.0002 | 1.19 |
| 42 | 2.07 | 0.0297 | 0.1324 | 0.2773 | 0.0002 | 1.20 |
| 43 | 2.09 | 0.0080 | 0.0403 | 0.0855 | 0.0002 | 3.93 |
| 44 | 2.21 | 0.0079 | 0.0415 | 0.0885 | 0.0003 | 3.81 |
| 45 | 2.28 | 0.0377 | 0.1705 | 0.3574 | 0.0003 | 0.932 |
| 46 | 2.28 | 0.0380 | 0.1712 | 0.3589 | 0.0003 | 0.928 |
| 47 | 2.30 | 0.0378 | 0.1691 | 0.3543 | 0.0003 | 0.939 |
| 48 | 2.30 | 0.0368 | 0.1662 | 0.3484 | 0.0003 | 0.956 |
| 49 | 2.52 | 0.0432 | 0.1954 | 0.4097 | 0.0004 | 0.813 |
| 50 | 2.54 | 0.0388 | 0.1757 | 0.3684 | 0.0004 | 0.904 |
| 51 | 2.54 | 0.0384 | 0.1767 | 0.3711 | 0.0004 | 0.899 |
| 52 | 2.55 | 0.0392 | 0.1801 | 0.3781 | 0.0004 | 0.882 |
| 53 | 2.72 | 0.0181 | 0.0789 | 0.1649 | 0.0007 | 2.00 |
| 54 | 2.73 | 0.0435 | 0.1943 | 0.4068 | 0.0005 | 0.817 |
| 55 | 2.74 | 0.0462 | 0.2063 | 0.4319 | 0.0005 | 0.769 |
| 56 | 2.76 | 0.0474 | 0.2154 | 0.4516 | 0.0006 | 0.737 |
| 57 | 2.76 | 0.0471 | 0.2135 | 0.4475 | 0.0006 | 0.744 |
| 58 | 2.91 | 0.0474 | 0.2017 | 0.4202 | 0.0006 | 0.786 |
| 59 | 2.91 | 0.0469 | 0.1990 | 0.4143 | 0.0006 | 0.797 |
| 60 | 2.96 | 0.0372 | 0.1387 | 0.2841 | 0.0005 | 1.14 |
| 61 | 2.96 | 0.0376 | 0.1420 | 0.2915 | 0.0005 | 1.12 |
| 62 | 2.97 | 0.0509 | 0.2168 | 0.4516 | 0.0008 | 0.732 |
| 63 | 2.97 | 0.0510 | 0.2191 | 0.4567 | 0.0008 | 0.724 |
| 64 | 2.97 | 0.0176 | 0.0813 | 0.1709 | 0.0007 | 1.94 |
| 65 | 3.02 | 0.2202 | 0.6963 | 1.4042 | 0.0008 | 0.228 |
| 66 | 3.02 | 0.3198 | 0.9768 | 1.9612 | 0.0008 | 0.163 |
| 67 | 3.03 | 0.3623 | 1.0951 | 2.1956 | 0.0008 | 0.145 |
| 68 | 3.14 | 0.0554 | 0.2504 | 0.5246 | 0.0011 | 0.633 |
| 69 | 3.15 | 0.0552 | 0.2496 | 0.5232 | 0.0011 | 0.635 |
| 70 | 3.17 | 0.0581 | 0.2546 | 0.5322 | 0.0011 | 0.622 |
| 71 | 3.17 | 0.0568 | 0.2436 | 0.5081 | 0.0011 | 0.650 |
| 72 | 3.26 | 0.0924 | 0.3043 | 0.6168 | 0.0011 | 0.521 |
| 73 | 3.30 | 0.0621 | 0.2722 | 0.5689 | 0.0014 | 0.582 |
| 74 | 3.30 | 0.0631 | 0.2723 | 0.5681 | 0.0014 | 0.582 |
| 75 | 3.32 | 0.0625 | 0.2726 | 0.5693 | 0.0015 | 0.581 |
| 76 | 3.32 | 0.0631 | 0.2775 | 0.5803 | 0.0015 | 0.570 |
| 77 | 3.43 | 0.0615 | 0.2722 | 0.5694 | 0.0017 | 0.581 |
| 78 | 3.44 | 0.0612 | 0.2736 | 0.5728 | 0.0018 | 0.578 |
| 79 | 3.45 | 0.0663 | 0.2959 | 0.6196 | 0.0018 | 0.535 |
| 80 | 3.47 | 0.0635 | 0.2796 | 0.5845 | 0.0018 | 0.566 |
| 81 | 3.53 | 0.0636 | 0.2781 | 0.5810 | 0.0020 | 0.568 |
| 82 | 3.54 | 0.0650 | 0.2858 | 0.5972 | 0.0020 | 0.553 |
| 83 | 3.56 | 0.0712 | 0.3202 | 0.6707 | 0.0021 | 0.494 |
| 84 | 3.57 | 0.0681 | 0.3023 | 0.6324 | 0.0021 | 0.523 |
| 85 | 3.64 | 0.0654 | 0.2902 | 0.6068 | 0.0023 | 0.544 |
| 86 | 3.64 | 0.0657 | 0.2908 | 0.6080 | 0.0023 | 0.543 |
| 87 | 3.66 | 0.0755 | 0.3300 | 0.6892 | 0.0024 | 0.479 |
| 88 | 3.66 | 0.0747 | 0.3285 | 0.6865 | 0.0024 | 0.481 |
| 89 | 3.71 | 0.0675 | 0.2987 | 0.6245 | 0.0026 | 0.528 |
| 90 | 3.72 | 0.0676 | 0.3001 | 0.6275 | 0.0026 | 0.526 |
| 91 | 3.74 | 0.0646 | 0.2864 | 0.5991 | 0.0026 | 0.551 |
| 92 | 3.74 | 0.0568 | 0.2529 | 0.5292 | 0.0026 | 0.623 |
| 93 | 3.75 | 0.0484 | 0.2194 | 0.4600 | 0.0025 | 0.717 |
| 94 | 3.78 | 0.0703 | 0.3098 | 0.6476 | 0.0031 | 0.509 |
| 95 | 3.79 | 0.0732 | 0.3212 | 0.6712 | 0.0030 | 0.491 |
| 96 | 3.79 | 0.0716 | 0.3144 | 0.6568 | 0.0031 | 0.501 |
| 97 | 3.80 | 0.0783 | 0.3424 | 0.7150 | 0.0031 | 0.461 |
| 98 | 3.83 | 0.0642 | 0.2555 | 0.5292 | 0.0029 | 0.616 |
| 99 | 3.84 | 0.0727 | 0.3091 | 0.6439 | 0.0033 | 0.510 |
| 100 | 3.85 | 0.0797 | 0.3483 | 0.7272 | 0.0035 | 0.452 |
| 101 | 3.85 | 0.0797 | 0.3437 | 0.7167 | 0.0036 | 0.458 |
| 102 | 3.86 | 0.0801 | 0.3473 | 0.7245 | 0.0036 | 0.453 |
| 103 | 3.87 | 0.0839 | 0.3646 | 0.7606 | 0.0037 | 0.432 |
| 104 | 3.88 | 0.0849 | 0.3719 | 0.7766 | 0.0037 | 0.424 |
| 105 | 3.88 | 0.0818 | 0.3547 | 0.7399 | 0.0038 | 0.444 |
| 106 | 3.89 | 0.0810 | 0.3510 | 0.7321 | 0.0038 | 0.449 |
| 107 | 4.42 | 0.0344 | 0.1597 | 0.3356 | 0.0064 | 0.958 |
| 108 | 4.48 | 0.0314 | 0.1463 | 0.3078 | 0.0070 | 1.04 |
| 109 | 5.14 | 0.0255 | 0.1040 | 0.2162 | 0.0085 | 1.41 |
| 110 | 5.19 | 0.0252 | 0.1005 | 0.2085 | 0.0096 | 1.45 |
| 111 | 5.75 | 0.0289 | 0.0847 | 0.1694 | 0.0163 | 1.58 |
| 112 | 5.84 | 0.0199 | 0.0601 | 0.1208 | 0.0111 | 2.24 |
| 113 | 6.00 | 0.0654 | 0.1759 | 0.3478 | 0.0032 | 0.889 |
| 114 | 6.09 | 0.0587 | 0.1573 | 0.3110 | 0.0046 | 0.983 |
| 115 | 6.46 | 0.0270 | 0.0732 | 0.1450 | 0.0111 | 1.89 |
| 116 | 6.49 | 0.0313 | 0.0837 | 0.1655 | 0.0105 | 1.69 |
| 117 | 7.01 | 0.0398 | 0.1038 | 0.2046 | 0.0119 | 1.38 |
| 118 | 7.02 | 0.0423 | 0.1104 | 0.2175 | 0.0122 | 1.30 |
| 119 | 7.50 | 0.0597 | 0.1506 | 0.2956 | 0.0208 | 0.929 |
| 120 | 7.55 | 0.0596 | 0.1496 | 0.2934 | 0.2670 | 0.382 |
| 121 | 7.95 | 0.0764 | 0.1894 | 0.3708 | 0.0302 | 0.725 |
| 122 | 7.98 | 0.0748 | 0.1848 | 0.3618 | 0.0249 | 0.759 |
| 123 | 8.35 | 0.0826 | 0.2015 | 0.3937 | 0.0389 | 0.662 |
| 124 | 8.36 | 0.0861 | 0.2100 | 0.4103 | 0.0271 | 0.671 |
| 125 | 8.69 | 0.0887 | 0.2130 | 0.4153 | 0.0405 | 0.628 |
| 126 | 8.71 | 0.0908 | 0.2175 | 0.4240 | 0.0422 | 0.613 |
| 127 | 8.95 | 0.0925 | 0.2196 | 0.4274 | 0.0300 | 0.638 |
| 128 | 8.96 | 0.0938 | 0.2223 | 0.4326 | 0.0308 | 0.629 |
| 129 | 9.17 | 0.1010 | 0.2375 | 0.4616 | 0.0818 | 0.498 |
| 130 | 9.19 | 0.1000 | 0.2348 | 0.4563 | 0.0732 | 0.517 |
| 131 | 9.32 | 0.1052 | 0.2456 | 0.4769 | 0.1108 | 0.447 |
| 132 | 9.35 | 0.1067 | 0.2486 | 0.4824 | 0.1182 | 0.434 |
| 133 | 9.44 | 0.1088 | 0.2521 | 0.4889 | 0.0642 | 0.503 |
| 134 | 9.45 | 0.1082 | 0.2506 | 0.4860 | 0.0749 | 0.489 |
| 135 | 9.51 | 0.1162 | 0.2674 | 0.5180 | 0.0729 | 0.468 |
| 136 | 9.52 | 0.1137 | 0.2617 | 0.5071 | 0.0433 | 0.522 |
| 137 | 9.55 | 0.1242 | 0.2853 | 0.5526 | 0.0278 | 0.508 |
| 138 | 9.56 | 0.1245 | 0.2863 | 0.5545 | 0.0391 | 0.489 |

Over the whole mesh at 300 K, with the branches numbered by frequency and the means weighted by heat capacity:

| Branch | Mean THz | Heat capacity (kJ/(m³ K)) | Mean speed (km/s) | Mean width (THz) | Particle conductivity (mW/(m K)) |
| --- | --- | --- | --- | --- | --- |
| 1 | 1.57 | 14.3 | 0.728 | 0.3537 | 4.7 |
| 2 | 1.81 | 14.3 | 0.758 | 0.1454 | 7.1 |
| 3 | 2.19 | 14.4 | 0.998 | 0.1447 | 24.4 |
| 4 | 2.29 | 14.5 | 0.820 | 0.1121 | 25.1 |
| 5 | 2.78 | 14.4 | 1.405 | 0.3732 | 127.0 |
| 6 | 2.87 | 14.4 | 1.431 | 0.1519 | 124.7 |
| 7 | 3.05 | 14.3 | 1.566 | 0.1721 | 13.6 |
| 8 | 3.11 | 14.3 | 1.564 | 0.1609 | 13.8 |
| 9 | 3.36 | 14.3 | 1.876 | 0.2625 | 16.3 |
| 10 | 3.43 | 14.3 | 1.681 | 0.2522 | 15.1 |
| 11 | 3.52 | 14.2 | 1.729 | 0.2447 | 12.8 |
| 12 | 3.57 | 14.2 | 1.673 | 0.2593 | 11.9 |
| 13 | 3.67 | 14.2 | 1.699 | 0.2393 | 13.0 |
| 14 | 3.70 | 14.2 | 1.603 | 0.2404 | 13.6 |
| 15 | 3.78 | 14.2 | 1.665 | 0.2355 | 20.5 |
| 16 | 3.82 | 14.2 | 1.626 | 0.2389 | 16.4 |
| 17 | 3.86 | 14.2 | 1.414 | 0.2184 | 10.6 |
| 18 | 3.92 | 14.1 | 1.482 | 0.2403 | 10.4 |
| 19 | 3.98 | 14.1 | 1.806 | 0.2150 | 17.1 |
| 20 | 4.01 | 14.1 | 1.441 | 0.2253 | 9.8 |
| 21 | 4.07 | 14.1 | 1.778 | 0.2265 | 14.0 |
| 22 | 4.11 | 14.1 | 1.773 | 0.2942 | 14.3 |
| 23 | 4.17 | 14.1 | 1.768 | 0.2063 | 14.9 |
| 24 | 4.21 | 14.1 | 1.603 | 0.2326 | 12.9 |
| 25 | 4.28 | 14.1 | 1.652 | 0.2313 | 11.9 |
| 26 | 4.32 | 14.1 | 1.575 | 0.2593 | 11.2 |
| 27 | 4.39 | 14.0 | 2.072 | 0.2408 | 15.9 |
| 28 | 4.42 | 14.0 | 1.936 | 0.2186 | 15.8 |
| 29 | 4.46 | 14.0 | 2.057 | 0.2372 | 16.4 |
| 30 | 4.49 | 14.0 | 2.165 | 0.2232 | 22.0 |
| 31 | 4.58 | 14.0 | 2.284 | 0.2263 | 23.8 |
| 32 | 4.61 | 14.0 | 2.013 | 0.2118 | 20.3 |
| 33 | 4.66 | 14.0 | 1.924 | 0.2404 | 13.2 |
| 34 | 4.68 | 14.0 | 2.082 | 0.2274 | 15.9 |
| 35 | 4.73 | 13.9 | 2.375 | 0.2898 | 18.3 |
| 36 | 4.79 | 13.9 | 2.221 | 0.2404 | 18.6 |
| 37 | 4.85 | 13.9 | 1.476 | 0.2495 | 8.2 |
| 38 | 4.88 | 13.9 | 2.023 | 0.2279 | 15.5 |
| 39 | 4.94 | 13.9 | 2.089 | 0.2407 | 16.2 |
| 40 | 4.97 | 13.9 | 2.307 | 0.2394 | 19.4 |
| 41 | 5.04 | 13.9 | 2.179 | 0.2300 | 27.7 |
| 42 | 5.08 | 13.8 | 2.224 | 0.2211 | 26.3 |
| 43 | 5.14 | 13.8 | 2.146 | 0.1974 | 25.4 |
| 44 | 5.18 | 13.8 | 1.726 | 0.2140 | 13.7 |
| 45 | 5.23 | 13.8 | 2.252 | 0.2176 | 24.7 |
| 46 | 5.29 | 13.8 | 1.602 | 0.2444 | 9.7 |
| 47 | 5.38 | 13.7 | 1.323 | 0.2617 | 6.2 |
| 48 | 5.42 | 13.7 | 1.831 | 0.2356 | 20.9 |
| 49 | 5.45 | 13.7 | 1.745 | 0.2350 | 12.4 |
| 50 | 5.48 | 13.7 | 1.852 | 0.2148 | 18.9 |
| 51 | 5.56 | 13.7 | 2.004 | 0.2268 | 15.4 |
| 52 | 5.58 | 13.7 | 1.992 | 0.2242 | 14.7 |
| 53 | 5.67 | 13.7 | 2.028 | 0.2171 | 20.9 |
| 54 | 5.72 | 13.6 | 2.099 | 0.2201 | 20.4 |
| 55 | 5.78 | 13.6 | 2.196 | 0.2310 | 20.0 |
| 56 | 5.80 | 13.6 | 2.042 | 0.2386 | 16.9 |
| 57 | 5.86 | 13.6 | 1.851 | 0.2345 | 14.7 |
| 58 | 5.89 | 13.6 | 1.923 | 0.2365 | 15.4 |
| 59 | 5.95 | 13.6 | 2.376 | 0.2257 | 21.0 |
| 60 | 5.97 | 13.6 | 2.241 | 0.2292 | 17.7 |
| 61 | 6.03 | 13.5 | 2.238 | 0.2285 | 18.9 |
| 62 | 6.06 | 13.5 | 2.257 | 0.2440 | 17.4 |
| 63 | 6.10 | 13.5 | 1.805 | 0.2236 | 14.4 |
| 64 | 6.13 | 13.5 | 1.943 | 0.2107 | 16.8 |
| 65 | 6.17 | 13.5 | 2.107 | 0.2372 | 15.3 |
| 66 | 6.19 | 13.5 | 2.053 | 0.2405 | 14.6 |
| 67 | 6.24 | 13.5 | 1.947 | 0.2404 | 13.6 |
| 68 | 6.27 | 13.4 | 2.085 | 0.2293 | 18.4 |
| 69 | 6.34 | 13.4 | 1.666 | 0.2365 | 10.8 |
| 70 | 6.35 | 13.4 | 1.690 | 0.2367 | 12.4 |
| 71 | 6.45 | 13.4 | 1.958 | 0.2190 | 19.0 |
| 72 | 6.48 | 13.4 | 2.013 | 0.2158 | 20.4 |
| 73 | 6.50 | 13.4 | 1.943 | 0.2399 | 17.2 |
| 74 | 6.54 | 13.3 | 1.901 | 0.2367 | 15.6 |
| 75 | 6.57 | 13.3 | 2.130 | 0.2280 | 20.5 |
| 76 | 6.60 | 13.3 | 2.071 | 0.2337 | 16.4 |
| 77 | 6.66 | 13.3 | 2.256 | 0.2275 | 21.7 |
| 78 | 6.68 | 13.3 | 2.287 | 0.2356 | 24.0 |
| 79 | 6.73 | 13.3 | 2.239 | 0.2434 | 21.7 |
| 80 | 6.74 | 13.3 | 2.247 | 0.2397 | 21.3 |
| 81 | 6.78 | 13.3 | 2.202 | 0.2365 | 23.3 |
| 82 | 6.83 | 13.2 | 1.923 | 0.2438 | 16.1 |
| 83 | 6.87 | 13.2 | 1.552 | 0.2643 | 10.2 |
| 84 | 6.90 | 13.2 | 2.024 | 0.2498 | 20.5 |
| 85 | 6.97 | 13.2 | 1.852 | 0.2738 | 14.1 |
| 86 | 7.00 | 13.2 | 1.874 | 0.2724 | 15.9 |
| 87 | 7.08 | 13.1 | 2.054 | 0.2876 | 19.9 |
| 88 | 7.12 | 13.1 | 2.094 | 0.2980 | 21.0 |
| 89 | 7.18 | 13.1 | 2.039 | 0.2832 | 21.1 |
| 90 | 7.21 | 13.1 | 2.065 | 0.2776 | 20.0 |
| 91 | 7.29 | 13.1 | 2.113 | 0.2906 | 24.3 |
| 92 | 7.32 | 13.0 | 2.053 | 0.3045 | 21.4 |
| 93 | 7.38 | 13.0 | 1.882 | 0.3024 | 19.3 |
| 94 | 7.41 | 13.0 | 1.908 | 0.3117 | 21.2 |
| 95 | 7.51 | 13.0 | 2.050 | 0.3216 | 21.9 |
| 96 | 7.56 | 12.9 | 1.966 | 0.3425 | 20.1 |
| 97 | 7.62 | 12.9 | 1.924 | 0.3047 | 15.6 |
| 98 | 7.66 | 12.9 | 1.740 | 0.3386 | 13.3 |
| 99 | 7.76 | 12.9 | 2.211 | 0.3433 | 20.3 |
| 100 | 7.79 | 12.8 | 2.098 | 0.3454 | 21.3 |
| 101 | 7.85 | 12.8 | 2.307 | 0.3519 | 21.1 |
| 102 | 7.87 | 12.8 | 2.296 | 0.3422 | 22.7 |
| 103 | 7.93 | 12.8 | 2.189 | 0.3383 | 20.4 |
| 104 | 7.96 | 12.8 | 2.167 | 0.3550 | 20.5 |
| 105 | 7.98 | 12.8 | 2.053 | 0.3563 | 20.2 |
| 106 | 8.00 | 12.8 | 2.037 | 0.3773 | 19.8 |
| 107 | 8.08 | 12.7 | 2.167 | 0.3603 | 19.0 |
| 108 | 8.11 | 12.7 | 2.224 | 0.3800 | 18.8 |
| 109 | 8.18 | 12.7 | 2.196 | 0.4467 | 18.8 |
| 110 | 8.21 | 12.7 | 2.233 | 0.3907 | 20.3 |
| 111 | 8.26 | 12.7 | 1.587 | 0.3911 | 8.4 |
| 112 | 8.29 | 12.6 | 1.623 | 0.4091 | 8.7 |
| 113 | 8.34 | 12.6 | 1.529 | 0.4023 | 8.8 |
| 114 | 8.37 | 12.6 | 1.530 | 0.4072 | 8.5 |
| 115 | 8.45 | 12.6 | 1.514 | 0.4086 | 8.1 |
| 116 | 8.46 | 12.6 | 1.566 | 0.4311 | 8.7 |
| 117 | 8.58 | 12.5 | 1.575 | 0.4362 | 8.1 |
| 118 | 8.59 | 12.5 | 1.579 | 0.4252 | 8.3 |
| 119 | 8.71 | 12.5 | 1.232 | 0.4670 | 4.4 |
| 120 | 8.74 | 12.5 | 1.230 | 0.4670 | 4.2 |
| 121 | 8.84 | 12.4 | 1.089 | 0.4662 | 2.9 |
| 122 | 8.87 | 12.4 | 1.047 | 0.4607 | 2.7 |
| 123 | 8.98 | 12.4 | 0.945 | 0.4783 | 1.8 |
| 124 | 9.00 | 12.4 | 0.918 | 0.4814 | 1.7 |
| 125 | 9.11 | 12.3 | 0.702 | 0.5349 | 1.0 |
| 126 | 9.13 | 12.3 | 0.716 | 0.4933 | 1.0 |
| 127 | 9.19 | 12.3 | 0.694 | 0.4890 | 0.9 |
| 128 | 9.20 | 12.3 | 0.696 | 0.5021 | 0.9 |
| 129 | 9.30 | 12.2 | 0.625 | 0.5208 | 0.7 |
| 130 | 9.31 | 12.2 | 0.659 | 0.5185 | 0.8 |
| 131 | 9.37 | 12.2 | 0.648 | 0.5455 | 0.8 |
| 132 | 9.39 | 12.2 | 0.573 | 0.5570 | 0.6 |
| 133 | 9.41 | 12.2 | 0.604 | 0.5444 | 0.6 |
| 134 | 9.43 | 12.2 | 0.568 | 0.5650 | 0.6 |
| 135 | 9.46 | 12.2 | 0.661 | 0.5710 | 0.8 |
| 136 | 9.49 | 12.1 | 0.704 | 0.5831 | 0.8 |
| 137 | 9.53 | 12.1 | 0.726 | 0.6029 | 0.8 |
| 138 | 9.56 | 12.1 | 0.763 | 0.6100 | 0.8 |

The heat capacity comes to 1.84 MJ/(m³ K), and the last column to 2.22 W/(m K). The mean mode moves at 1.74 km/s and has a width of 0.30 THz, against a mean spacing between branches of 10.12/138 = 0.073 THz. Weighted by the particle conductivity, the median speed is 3.16 km/s, the median lifetime 0.76 ps and the median mean free path 2.6 nm.

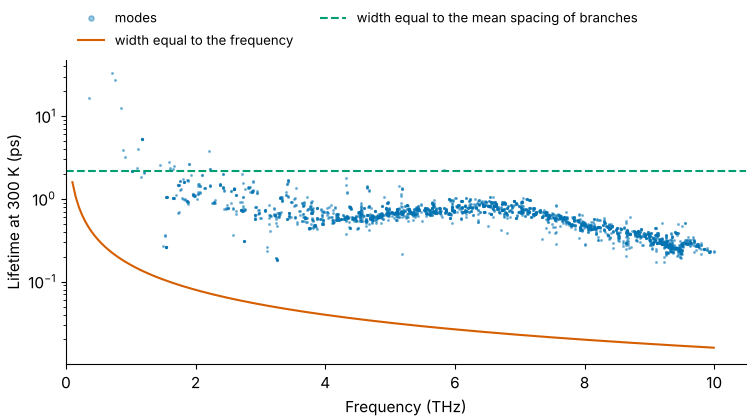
The lifetimes at 300 K of 2,500 modes of S14, picked at random from the mesh's distinct wave vectors. Modes below the dashed line overlap their neighbours, as do some above it where branches crowd. Below the solid line a mode would hardly oscillate, and none of those drawn lies there.

#### The conductivity

Conductivities are in W/(m K). x, y and z are the Cartesian axes in which the conventional cell's unit vectors are a = (−1.000, 0.000, 0.001), b = (−0.500, −0.866, 0.000), c = (−0.012, −0.008, 1.000).

| T (K) | xx | yy | zz | yz | xz | xy | Mean as particles | Mean between branches | Mean in total | Width ÷ frequency, capped at 100%, mean by heat capacity |
| --- | --- | --- | --- | --- | --- | --- | --- | --- | --- | --- |
| 50 | 8.703 | 8.633 | 12.984 | 0.225 | 0.422 | 0.046 | 9.982 | 0.125 | 10.107 | 0.6% |
| 100 | 6.849 | 6.833 | 4.048 | 0.066 | 0.109 | 0.009 | 5.449 | 0.461 | 5.910 | 1.5% |
| 150 | 5.571 | 5.564 | 2.860 | 0.037 | 0.058 | 0.005 | 3.997 | 0.668 | 4.665 | 2.3% |
| 200 | 4.662 | 4.657 | 2.475 | 0.025 | 0.039 | 0.003 | 3.162 | 0.769 | 3.931 | 3.1% |
| 300 | 3.515 | 3.512 | 2.137 | 0.015 | 0.024 | 0.002 | 2.219 | 0.836 | 3.055 | 4.7% |
| 400 | 2.844 | 2.841 | 1.941 | 0.011 | 0.017 | 0.001 | 1.703 | 0.839 | 2.542 | 6.3% |
| 500 | 2.408 | 2.406 | 1.794 | 0.008 | 0.013 | 0.001 | 1.380 | 0.823 | 2.203 | 7.9% |
| 600 | 2.103 | 2.100 | 1.676 | 0.006 | 0.010 | 0.001 | 1.159 | 0.801 | 1.960 | 9.5% |
| 750 | 1.784 | 1.781 | 1.532 | 0.005 | 0.008 | 0.000 | 0.934 | 0.765 | 1.699 | 11.9% |
| 900 | 1.562 | 1.560 | 1.417 | 0.004 | 0.006 | 0.000 | 0.782 | 0.731 | 1.513 | 14.3% |

At 300 K the principal values are 2.14, 3.51 and 3.52, and the terms between branches give 27% of the mean. From 300 to 600 K the mean goes as T to the power −0.64, where particles with a classical heat capacity would give −1. The value at 50 K hangs on few modes, and is the least sure.

With the heat capacity C, the mean conductivity gives the diffusivity κ/C, which sets how fast a change of temperature spreads, and the effusivity √(κC), which sets how much heat a surface takes up.

| T (K) | κ (W/(m K)) | C (MJ/(m³ K)) | Diffusivity (mm²/s) | Effusivity (W √s/(m² K)) |
| --- | --- | --- | --- | --- |
| 100 | 5.91 | 1.02 | 5.80 | 2450 |
| 300 | 3.05 | 1.84 | 1.66 | 2370 |
| 600 | 1.96 | 1.97 | 0.993 | 1970 |

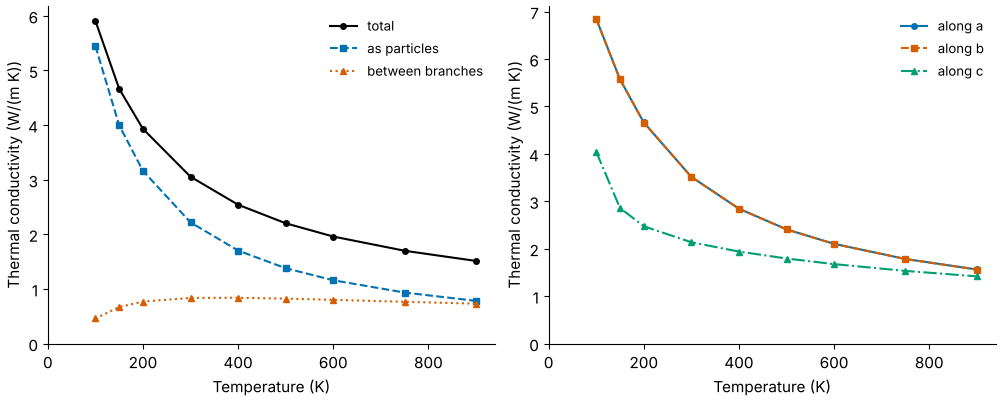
The lattice's thermal conductivity of S14, from the first run (on a mesh, with Lorentzian lines), as the mean over directions with its two parts (left), and in total along the conventional cell's axes (right).

#### Which phonons carry it

| Frequency (THz) | Particle conductivity at 300 K (mW/(m K)) |
| --- | --- |
| 0.00 to 0.50 | 235.6 |
| 0.50 to 1.00 | 16.3 |
| 1.00 to 1.50 | 35.4 |
| 1.50 to 2.00 | 64.8 |
| 2.00 to 2.50 | 57.3 |
| 2.50 to 3.00 | 58.8 |
| 3.00 to 3.50 | 119.7 |
| 3.50 to 4.00 | 159.1 |
| 4.00 to 4.50 | 152.8 |
| 4.50 to 5.00 | 190.2 |
| 5.00 to 5.50 | 209.0 |
| 5.50 to 6.00 | 245.8 |
| 6.00 to 6.50 | 173.3 |
| 6.50 to 7.00 | 163.5 |
| 7.00 to 7.50 | 130.9 |
| 7.50 to 8.00 | 109.8 |
| 8.00 to 8.50 | 52.3 |
| 8.50 to 9.00 | 23.3 |
| 9.00 to 9.50 | 17.7 |
| 9.50 to 10.00 | 3.1 |

| Mean free path up to (nm) | Share of the particle conductivity |
| --- | --- |
| 0.24 | 0.2% |
| 0.48 | 1.4% |
| 0.96 | 6.4% |
| 1.9 | 31.3% |
| 3.9 | 77.9% |
| 7.7 | 87.3% |
| 15 | 88.8% |
| 31 | 88.8% |
| 62 | 89.0% |
| 124 | 89.9% |
| 247 | 89.9% |
| 495 | 94.8% |

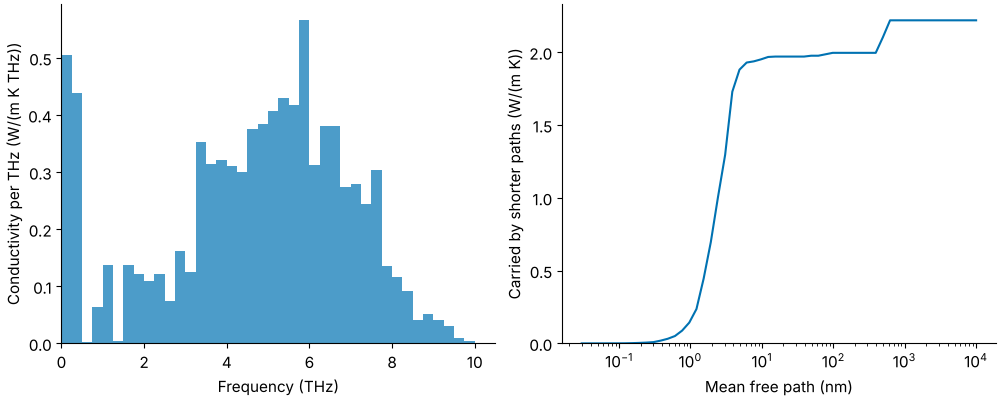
Which phonons of S14 carry the particle part of the conductivity at 300 K, by frequency (left) and accumulated over mean free path (right). Half of it comes from under 5.1 THz, and half from paths shorter than 2.6 nm.

Walls a distance L apart add a rate of about v/L to each mode. This is the mean conductivity with them, taking the terms between branches as unchanged, beside that of an isotopically pure crystal.

| T (K) | Large crystal | L = 10 nm | L = 30 nm | L = 100 nm | L = 1,000 nm | No isotopes |
| --- | --- | --- | --- | --- | --- | --- |
| 100 | 5.91 | 2.79 | 3.80 | 4.51 | 5.19 | 6.43 |
| 300 | 3.05 | 2.42 | 2.67 | 2.81 | 2.97 | 3.15 |
| 600 | 1.96 | 1.73 | 1.82 | 1.87 | 1.94 | 1.99 |

#### Convergence

At 300 K, as means over directions in W/(m K):

| Run | Wave vectors | Range of the constants (Å) | As particles | Between branches | Total |
| --- | --- | --- | --- | --- | --- |
| Main | 147 | 5.80 | 2.219 | 0.836 | 3.055 |
| Coarser mesh | 100 | 5.80 | 2.089 | 0.836 | 2.926 |
| Coarser mesh and shorter range | 100 | 4.66 | 1.969 | 0.835 | 2.804 |

The runs' differences give an error bar on the mean at 300 K. Where the finer mesh gives more, what a mesh misses is taken to go as its spacing.

| Source | Arithmetic | Change (W/(m K)) |
| --- | --- | --- |
| Mesh, carried on to an endless one | (3.055 − 2.926)/(∛(147/100) − 1) | 0.941 |
| Range of the constants | 2.804 − 2.926 | −0.122 |

The root of the sum of their squares is 0.949 W/(m K).

A finite mesh misses the longest sound waves, and relaxation times treat collisions that keep the crystal momentum as if they resisted the flow. Both tend to make the value too low, and leaving out four-phonon scattering and defects makes it too high.

### The polymorph's values

At 300 K the mean is 3.1 ± 0.9 W/(m K). That bar is the mean's alone, and covers the mesh and the range of the third-order constants, but those constants weren't tested against DFT for S14. It doesn't cover the harmonic supercell's size, four-phonon scattering, the shift of frequencies with temperature or defects, which may matter more.

At 300 K S14 conducts 3.52, 3.51 and 2.14 W/(m K) along its conventional axes a, b and c. Half of its particle part comes from mean free paths under 2.6 nm, and grains of 30 nm would bring the mean down to 2.67 W/(m K).

Along the cell's longest repeat S14 conducts 2.14 W/(m K) at 300 K on the main mesh, and 1.33 on the coarser one. The main mesh is fine along that line and coarse across it, which can overstate the sound waves that run that way. So that value and the anisotropy aren't converged. The formula for the coherence counts beating within one layer, chain or molecular unit as flow, even where no force joins that unit to the next. So it can overstate the conductivity across weak bonds, and with it the mean, which the bar doesn't cover. This is the lattice's part alone. If it is a metal, as in the DFT that relaxed it, the electrons carry heat too and scatter the phonons, and both are left out. With the force constants interpolated between the supercell's own wave vectors, S14 has imaginary modes down to 0.04i THz, which are left out of any sum that meets them. They may be artefacts of that interpolation. In S14 42% of the rms force at 600 K isn't harmonic, so its values at that temperature and above are rough. The values are for a perfect crystal, and assume that the phase survives at each temperature.

Across the most widely spaced lattice planes of S14, which are 115.5 Å apart, the static elastic constants give the slowest sound 2.17 km/s. At that speed it reaches the zone's edge at only 0.09 THz (the speed over twice the spacing), so the cut at 0.1 THz probably leaves out that whole branch along that direction. The conductivity that way may then be too low by more than its bar. Such soft modes can also change with the size of the displacements behind the force constants, which no bar covers.

## Powder patterns and thermal motion of polymorph S14

DFT here is VASP in r²SCAN+rVV10.

The phonons here are calculated in the learned interatomic potential that was used for the structure search.

A powder pattern is how a laboratory would recognise the phase. The lines' places follow from the cell by Bragg's law, λ = 2d sin θ, and their strengths from the structure factor F = Σ f·exp(−2π² g·U·g)·exp(2πi g·r), summed over the atoms. Here g is the reciprocal vector of length 1/d, r an atom's place, U its tensor of mean square displacements, and f its scattering strength. For X-rays f starts at the atomic number and falls with sin θ/λ, and for neutrons it's a fixed length, which doesn't grow with the atomic number. Both come from standard tables for neutral, natural atoms. The wavelength is set to λ = 1.5406 Å (copper Kα₁) throughout.

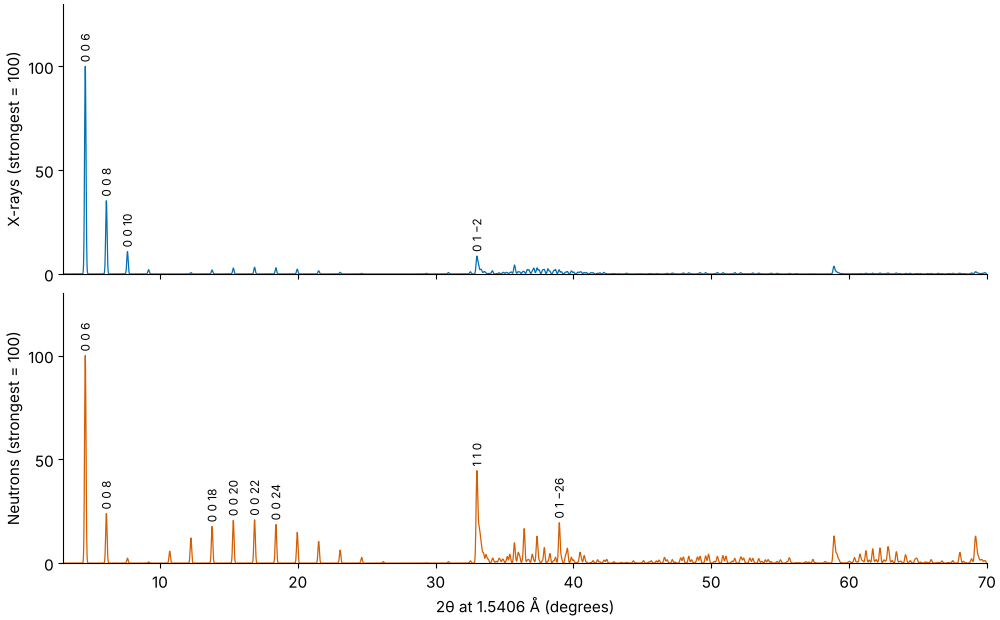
The calculated powder pattern of S14, for X-rays (top) and neutrons (bottom). Lines are given a full width of 0.12°, and some strong peaks are labelled, in the conventional cell of S14, by the reflection that adds the most at their top.

### Polymorph S14

DFT's static cell, in P1, has a = 3.108, b = 3.109 and c = 114.729 Å, with α = 89.2°, β = 89.3° and γ = 60.0°. The thermal strain comes from the learned potential's phonons in twelve strained cells. To first order it is the elastic compliance times Σ E·γ/V, where E is a mode's energy with its zero-point part, γ its Grüneisen tensor and V the volume. At 300 K that gives 0.80%, 0.82% and 0.71% along a, b and c. The cell then has a = 3.133, b = 3.134 and c = 115.539 Å, with α = 89.3°, β = 89.3° and γ = 60.0°, which is 2.4% larger in volume. The fractional coordinates are left as DFT's.

#### Thermal motion

An atom of mass m has U = Σ E·e·e*/(m·ω²), averaged over the mesh's wave vectors and summed over the branches, where E is a mode's energy with its zero-point part and e the atom's part of its eigenvector. These come from the learned potential's harmonic phonons, on a mesh of 26×26×2. A finite mesh misses a little of the longest waves' motion. At 300 K the distinct sites have the following, in Å², with B = 8π²U for the mean.

| Element and Wyckoff letter | x | y | z | Least U | Middle | Greatest | Mean U | B |
| --- | --- | --- | --- | --- | --- | --- | --- | --- |
| Li a | 0.5001 | 0.1872 | 0.3076 | 0.0381 | 0.0411 | 0.0419 | 0.0404 | 3.19 |
| Li a | 0.1513 | 0.9620 | 0.0882 | 0.0333 | 0.0384 | 0.0391 | 0.0369 | 2.92 |
| Li a | 0.4757 | 0.1049 | 0.4153 | 0.0372 | 0.0406 | 0.0418 | 0.0398 | 3.15 |
| Li a | 0.8260 | 0.4464 | 0.3937 | 0.0377 | 0.0408 | 0.0418 | 0.0401 | 3.17 |
| Li a | 0.8216 | 0.6216 | 0.1108 | 0.0225 | 0.0329 | 0.0338 | 0.0297 | 2.35 |
| Li a | 0.8133 | 0.6464 | 0.0235 | 0.0359 | 0.0403 | 0.0409 | 0.0390 | 3.08 |
| Li a | 0.0986 | 0.7517 | 0.4805 | 0.0380 | 0.0411 | 0.0423 | 0.0405 | 3.20 |
| Li a | 0.1528 | 0.9699 | 0.0451 | 0.0356 | 0.0397 | 0.0407 | 0.0387 | 3.05 |
| Li a | 0.4573 | 0.0830 | 0.4586 | 0.0378 | 0.0409 | 0.0421 | 0.0402 | 3.18 |
| Li a | 0.8240 | 0.5823 | 0.1991 | 0.0222 | 0.0328 | 0.0337 | 0.0296 | 2.34 |
| Li a | 0.8420 | 0.4849 | 0.3510 | 0.0384 | 0.0413 | 0.0421 | 0.0406 | 3.20 |
| Li a | 0.5058 | 0.1209 | 0.3724 | 0.0380 | 0.0410 | 0.0420 | 0.0403 | 3.18 |
| Li a | 0.1361 | 0.7536 | 0.4369 | 0.0376 | 0.0407 | 0.0420 | 0.0401 | 3.16 |
| Li a | 0.8129 | 0.6345 | 0.0665 | 0.0347 | 0.0392 | 0.0400 | 0.0380 | 3.00 |
| Li a | 0.1590 | 0.8431 | 0.3293 | 0.0390 | 0.0414 | 0.0422 | 0.0409 | 3.23 |
| Li a | 0.4889 | 0.2249 | 0.2215 | 0.0339 | 0.0391 | 0.0398 | 0.0376 | 2.97 |
| Li a | 0.8310 | 0.5371 | 0.2861 | 0.0373 | 0.0406 | 0.0414 | 0.0398 | 3.14 |
| Li a | 0.8287 | 0.5440 | 0.2431 | 0.0351 | 0.0395 | 0.0402 | 0.0383 | 3.02 |
| Li a | 0.4921 | 0.2114 | 0.2644 | 0.0360 | 0.0401 | 0.0407 | 0.0389 | 3.07 |
| Li a | 0.1493 | 0.9941 | 0.0018 | 0.0367 | 0.0406 | 0.0414 | 0.0396 | 3.13 |
| Li a | 0.2154 | 0.9979 | 0.8079 | 0.0398 | 0.0417 | 0.0426 | 0.0413 | 3.26 |
| Li a | 0.6996 | 0.3563 | 0.5883 | 0.0344 | 0.0397 | 0.0408 | 0.0383 | 3.03 |
| Li a | 0.4848 | 0.3264 | 0.9155 | 0.0374 | 0.0408 | 0.0418 | 0.0400 | 3.16 |
| Li a | 0.8345 | 0.6657 | 0.8939 | 0.0372 | 0.0408 | 0.0417 | 0.0399 | 3.15 |
| Li a | 0.0054 | 0.6812 | 0.6107 | 0.0242 | 0.0359 | 0.0372 | 0.0324 | 2.56 |
| Li a | 0.4238 | 0.0627 | 0.5236 | 0.0383 | 0.0408 | 0.0420 | 0.0404 | 3.19 |
| Li a | 0.8024 | 0.6527 | 0.9804 | 0.0365 | 0.0406 | 0.0414 | 0.0395 | 3.12 |
| Li a | 0.7254 | 0.3886 | 0.5452 | 0.0366 | 0.0402 | 0.0413 | 0.0394 | 3.11 |
| Li a | 0.4747 | 0.3302 | 0.9588 | 0.0371 | 0.0408 | 0.0416 | 0.0398 | 3.15 |
| Li a | 0.9516 | 0.6817 | 0.6994 | 0.0247 | 0.0359 | 0.0373 | 0.0326 | 2.58 |
| Li a | 0.8638 | 0.6666 | 0.8508 | 0.0387 | 0.0415 | 0.0422 | 0.0408 | 3.22 |
| Li a | 0.1887 | 0.0058 | 0.8723 | 0.0387 | 0.0411 | 0.0420 | 0.0406 | 3.21 |
| Li a | 0.8039 | 0.6623 | 0.9371 | 0.0366 | 0.0405 | 0.0415 | 0.0395 | 3.12 |
| Li a | 0.0508 | 0.7027 | 0.5667 | 0.0362 | 0.0400 | 0.0410 | 0.0391 | 3.08 |
| Li a | 0.5493 | 0.3238 | 0.8293 | 0.0397 | 0.0418 | 0.0425 | 0.0414 | 3.27 |
| Li a | 0.2817 | 0.9887 | 0.7218 | 0.0347 | 0.0392 | 0.0402 | 0.0381 | 3.01 |
| Li a | 0.8853 | 0.6551 | 0.7864 | 0.0386 | 0.0411 | 0.0420 | 0.0406 | 3.20 |
| Li a | 0.9270 | 0.6470 | 0.7433 | 0.0360 | 0.0397 | 0.0407 | 0.0388 | 3.06 |
| Li a | 0.5718 | 0.3243 | 0.7649 | 0.0384 | 0.0407 | 0.0416 | 0.0402 | 3.17 |
| Li a | 0.7482 | 0.4144 | 0.5022 | 0.0380 | 0.0409 | 0.0422 | 0.0404 | 3.19 |
| Ti a | 0.8192 | 0.6043 | 0.1550 | 0.0140 | 0.0149 | 0.0158 | 0.0149 | 1.17 |
| Ti a | 0.3153 | 0.0097 | 0.6550 | 0.0156 | 0.0180 | 0.0193 | 0.0176 | 1.39 |
| Zr a | 0.4864 | 0.2807 | 0.1344 | 0.0101 | 0.0109 | 0.0143 | 0.0118 | 0.93 |
| Zr a | 0.4844 | 0.2615 | 0.1755 | 0.0100 | 0.0109 | 0.0143 | 0.0118 | 0.93 |
| Zr a | 0.6569 | 0.3471 | 0.6344 | 0.0109 | 0.0121 | 0.0168 | 0.0132 | 1.05 |
| Zr a | 0.6407 | 0.3382 | 0.6756 | 0.0109 | 0.0121 | 0.0168 | 0.0133 | 1.05 |

| T (K) | Mean U of Li | Mean U of Ti | Mean U of Zr |
| --- | --- | --- | --- |
| 0 | 0.0127 | 0.0029 | 0.0019 |
| 100 | 0.0173 | 0.0061 | 0.0045 |
| 200 | 0.0274 | 0.0111 | 0.0085 |
| 300 | 0.0388 | 0.0163 | 0.0125 |
| 400 | 0.0506 | 0.0215 | 0.0166 |
| 600 | 0.0748 | 0.0321 | 0.0248 |
| 900 | 0.1113 | 0.0480 | 0.0371 |

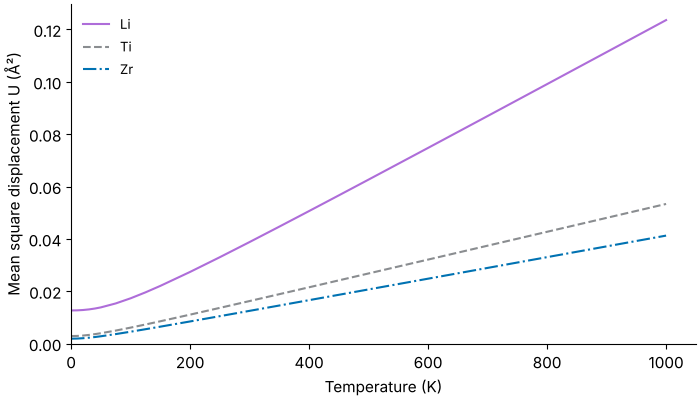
The harmonic mean square displacement along one direction in S14, averaged over directions and over each element's atoms. What remains at 0 K is zero-point motion.

#### The strongest X-ray line, worked through

For 0 0 6, d = 19.2545 Å, so 2θ = 4.59° and sin θ/λ = 0.0260 per Å. Each element's sum is over its atoms in the calculated cell of 46, and holds their phases and thermal factors.

| Element | f (electrons) | Sum, real part | Imaginary part |
| --- | --- | --- | --- |
| Li | 2.91 | −4.275 | 2.063 |
| Ti | 21.76 | 1.807 | −0.853 |
| Zr | 39.65 | 2.581 | −1.217 |

Adding f times each sum gives |F| = 142.8 electrons. The line's strength is |F|² times the number of equivalent reflections, 2, times the Lorentz and polarisation factor (1 + cos²2θ)/(sin²θ·cos θ) = 1246.6. Neutrons have the same form without the factor 1 + cos²2θ.

#### Lines

From 2θ = 3.1° to 70°, 178 distinct reflections reach 1% of the strongest for X-rays or for neutrons. These are the 150 strongest. Reflections that overlap are listed apart.

| h k l | d (Å) | 2θ (°) | Equivalents | X-ray F (electrons) | X-ray strength (strongest = 100) | Neutron F (fm) | Neutron strength (strongest = 100) |
| --- | --- | --- | --- | --- | --- | --- | --- |
| 0 0 6 | 19.2545 | 4.59 | 2 | 142.8 | 100.0 | 22.6 | 100.0 |
| 0 0 8 | 14.4408 | 6.12 | 2 | 113.2 | 35.3 | 14.7 | 23.9 |
| 0 0 10 | 11.5527 | 7.65 | 2 | 78.4 | 10.8 | 5.9 | 2.4 |
| 0 0 12 | 9.6272 | 9.18 | 2 | 41.1 | 2.1 | 3.5 | 0.6 |
| 0 0 14 | 8.2519 | 10.71 | 2 | 3.9 | 0.0 | 12.6 | 5.8 |
| 0 0 16 | 7.2204 | 12.25 | 2 | 30.6 | 0.6 | 20.9 | 12.1 |
| 0 0 18 | 6.4182 | 13.79 | 2 | 59.5 | 1.9 | 28.4 | 17.7 |
| 0 0 20 | 5.7763 | 15.33 | 2 | 81.6 | 2.9 | 34.1 | 20.7 |
| 0 0 22 | 5.2512 | 16.87 | 2 | 95.4 | 3.2 | 37.6 | 20.8 |
| 0 0 24 | 4.8136 | 18.42 | 2 | 100.3 | 3.0 | 38.7 | 18.6 |
| 0 0 26 | 4.4433 | 19.97 | 2 | 96.3 | 2.3 | 37.4 | 14.9 |
| 0 0 28 | 4.1260 | 21.52 | 2 | 84.0 | 1.5 | 33.8 | 10.4 |
| 0 0 30 | 3.8509 | 23.08 | 2 | 64.4 | 0.8 | 28.0 | 6.3 |
| 0 0 32 | 3.6102 | 24.64 | 2 | 39.9 | 0.3 | 19.8 | 2.8 |
| 0 0 42 | 2.7506 | 32.53 | 2 | 108.5 | 1.1 | 16.5 | 1.1 |
| 0 1 0 | 2.7154 | 32.96 | 2 | 109.8 | 1.0 | 33.1 | 4.5 |
| 0 1 1 | 2.7151 | 32.96 | 2 | 9.8 | 0.0 | 19.6 | 1.6 |
| 1 0 0 | 2.7143 | 32.97 | 2 | 108.8 | 1.0 | 27.4 | 3.1 |
| 1 0 1 | 2.7140 | 32.98 | 2 | 23.5 | 0.0 | 27.5 | 3.1 |
| 0 1 2 | 2.7134 | 32.99 | 2 | 107.3 | 1.0 | 32.2 | 4.2 |
| 1 1 1 | 2.7133 | 32.99 | 2 | 90.0 | 0.7 | 21.4 | 1.9 |
| 1 1 0 | 2.7132 | 32.99 | 2 | 54.2 | 0.3 | 36.9 | 5.5 |
| 1 0 −1 | 2.7131 | 32.99 | 2 | 31.2 | 0.1 | 17.5 | 1.2 |
| 1 0 2 | 2.7122 | 33.00 | 2 | 101.7 | 0.9 | 28.9 | 3.4 |
| 1 1 2 | 2.7120 | 33.00 | 2 | 66.1 | 0.4 | 20.3 | 1.7 |
| 0 1 −2 | 2.7114 | 33.01 | 2 | 104.2 | 0.9 | 30.3 | 3.7 |
| 1 0 −2 | 2.7105 | 33.02 | 2 | 98.1 | 0.8 | 29.4 | 3.5 |
| 0 1 3 | 2.7101 | 33.03 | 2 | 11.3 | 0.0 | 19.8 | 1.6 |
| 1 1 3 | 2.7092 | 33.04 | 2 | 83.8 | 0.6 | 22.0 | 2.0 |
| 1 0 3 | 2.7089 | 33.04 | 2 | 21.1 | 0.0 | 24.7 | 2.5 |
| 1 1 −2 | 2.7083 | 33.05 | 2 | 50.8 | 0.2 | 32.5 | 4.3 |
| 0 1 4 | 2.7054 | 33.08 | 2 | 97.2 | 0.8 | 27.6 | 3.1 |
| 1 1 4 | 2.7050 | 33.09 | 2 | 60.6 | 0.3 | 17.7 | 1.3 |
| 1 0 4 | 2.7041 | 33.10 | 2 | 98.5 | 0.8 | 18.4 | 1.4 |
| 0 1 −4 | 2.7014 | 33.13 | 2 | 92.7 | 0.7 | 25.6 | 2.6 |
| 1 0 −4 | 2.7007 | 33.14 | 2 | 90.2 | 0.7 | 23.9 | 2.3 |
| 0 1 5 | 2.6993 | 33.16 | 2 | 15.3 | 0.0 | 19.3 | 1.5 |
| 1 0 5 | 2.6979 | 33.18 | 2 | 14.1 | 0.0 | 22.5 | 2.0 |
| 1 1 −4 | 2.6976 | 33.18 | 2 | 40.7 | 0.1 | 30.0 | 3.6 |
| 1 0 −5 | 2.6937 | 33.23 | 2 | 15.0 | 0.0 | 21.1 | 1.8 |
| 1 1 6 | 2.6921 | 33.25 | 2 | 36.7 | 0.1 | 26.0 | 2.7 |
| 0 1 6 | 2.6917 | 33.26 | 2 | 81.6 | 0.6 | 21.8 | 1.9 |
| 1 0 6 | 2.6903 | 33.28 | 2 | 76.2 | 0.5 | 22.4 | 2.0 |
| 0 1 −6 | 2.6858 | 33.33 | 2 | 68.7 | 0.4 | 25.4 | 2.6 |
| 1 0 −7 | 2.6754 | 33.47 | 2 | 6.1 | 0.0 | 18.6 | 1.4 |
| 1 1 8 | 2.6736 | 33.49 | 2 | 20.5 | 0.0 | 22.1 | 1.9 |
| 1 1 −8 | 2.6594 | 33.67 | 2 | 10.1 | 0.0 | 19.8 | 1.5 |
| 1 0 9 | 2.6592 | 33.68 | 2 | 10.8 | 0.0 | 18.0 | 1.3 |
| 0 0 44 | 2.6256 | 34.12 | 2 | 133.3 | 1.4 | 14.9 | 0.8 |
| 1 1 −15 | 2.5473 | 35.20 | 2 | 17.7 | 0.0 | 18.6 | 1.2 |
| 1 0 −16 | 2.5351 | 35.38 | 2 | 44.6 | 0.1 | 22.6 | 1.8 |
| 0 1 −16 | 2.5350 | 35.38 | 2 | 62.6 | 0.3 | 20.5 | 1.5 |
| 0 0 46 | 2.5115 | 35.72 | 2 | 203.9 | 3.0 | 46.6 | 7.6 |
| 1 0 −18 | 2.4939 | 35.98 | 2 | 71.2 | 0.4 | 21.5 | 1.6 |
| 0 1 −18 | 2.4937 | 35.99 | 2 | 87.0 | 0.5 | 25.5 | 2.2 |
| 1 1 19 | 2.4913 | 36.02 | 2 | 47.4 | 0.2 | 18.7 | 1.2 |
| 1 1 −18 | 2.4860 | 36.10 | 2 | 81.5 | 0.5 | 26.2 | 2.4 |
| 1 1 20 | 2.4697 | 36.35 | 2 | 93.1 | 0.6 | 19.4 | 1.3 |
| 0 1 20 | 2.4649 | 36.42 | 2 | 86.4 | 0.5 | 41.9 | 5.9 |
| 1 1 −19 | 2.4643 | 36.43 | 2 | 38.6 | 0.1 | 37.6 | 4.8 |
| 1 0 20 | 2.4630 | 36.45 | 2 | 71.0 | 0.4 | 42.4 | 6.1 |
| 1 0 −21 | 2.4276 | 37.00 | 2 | 75.4 | 0.4 | 23.0 | 1.7 |
| 1 1 22 | 2.4250 | 37.04 | 2 | 114.9 | 0.9 | 23.4 | 1.8 |
| 0 1 22 | 2.4198 | 37.12 | 2 | 141.3 | 1.3 | 11.8 | 0.5 |
| 0 0 48 | 2.4068 | 37.33 | 2 | 127.1 | 1.1 | 42.9 | 6.0 |
| 1 0 −22 | 2.4046 | 37.37 | 2 | 103.6 | 0.7 | 29.7 | 2.8 |
| 0 1 −22 | 2.4042 | 37.37 | 2 | 128.7 | 1.1 | 33.5 | 3.6 |
| 1 1 23 | 2.4019 | 37.41 | 2 | 75.6 | 0.4 | 27.6 | 2.4 |
| 0 1 24 | 2.3731 | 37.88 | 2 | 127.9 | 1.0 | 32.3 | 3.3 |
| 1 1 −23 | 2.3727 | 37.89 | 2 | 74.0 | 0.4 | 25.5 | 2.0 |
| 1 0 24 | 2.3712 | 37.91 | 2 | 105.0 | 0.7 | 27.4 | 2.4 |
| 0 1 −24 | 2.3571 | 38.15 | 2 | 142.7 | 1.3 | 7.8 | 0.2 |
| 1 1 −24 | 2.3489 | 38.29 | 2 | 115.2 | 0.8 | 23.9 | 1.8 |
| 1 0 25 | 2.3474 | 38.31 | 2 | 75.7 | 0.4 | 25.5 | 2.0 |
| 0 1 26 | 2.3252 | 38.69 | 2 | 127.2 | 1.0 | 20.4 | 1.3 |
| 0 0 50 | 2.3105 | 38.95 | 2 | 132.6 | 1.1 | 31.9 | 3.0 |
| 1 0 −26 | 2.3094 | 38.97 | 2 | 81.3 | 0.4 | 45.7 | 6.2 |
| 0 1 −26 | 2.3089 | 38.98 | 2 | 97.7 | 0.6 | 47.6 | 6.8 |
| 1 1 27 | 2.3067 | 39.02 | 2 | 47.6 | 0.1 | 41.8 | 5.2 |
| 1 1 −26 | 2.3006 | 39.12 | 2 | 102.4 | 0.6 | 25.7 | 2.0 |
| 1 1 28 | 2.2824 | 39.45 | 2 | 91.9 | 0.5 | 31.8 | 3.0 |
| 0 1 28 | 2.2765 | 39.56 | 2 | 102.8 | 0.6 | 32.6 | 3.1 |
| 1 1 −27 | 2.2763 | 39.56 | 2 | 57.7 | 0.2 | 23.9 | 1.7 |
| 1 0 28 | 2.2747 | 39.59 | 2 | 84.2 | 0.4 | 29.6 | 2.6 |
| 1 0 −28 | 2.2606 | 39.85 | 2 | 95.1 | 0.5 | 22.1 | 1.4 |
| 0 1 −28 | 2.2600 | 39.86 | 2 | 113.5 | 0.7 | 19.9 | 1.1 |
| 0 1 30 | 2.2275 | 40.46 | 2 | 88.8 | 0.4 | 25.2 | 1.8 |
| 1 1 −29 | 2.2273 | 40.47 | 2 | 46.8 | 0.1 | 21.5 | 1.3 |
| 1 0 30 | 2.2257 | 40.50 | 2 | 68.2 | 0.3 | 27.4 | 2.1 |
| 0 0 52 | 2.2217 | 40.57 | 2 | 125.2 | 0.9 | 25.2 | 1.8 |
| 1 0 −30 | 2.2115 | 40.77 | 2 | 69.0 | 0.3 | 21.9 | 1.3 |
| 0 1 −30 | 2.2109 | 40.78 | 2 | 84.5 | 0.4 | 21.2 | 1.2 |
| 1 1 31 | 2.2089 | 40.82 | 2 | 38.7 | 0.1 | 23.0 | 1.5 |
| 1 1 42 | 1.9459 | 46.64 | 2 | 16.2 | 0.0 | 26.5 | 1.5 |
| 1 1 44 | 1.9008 | 47.81 | 2 | 31.9 | 0.0 | 27.0 | 1.5 |
| 0 1 44 | 1.8950 | 47.97 | 2 | 73.1 | 0.2 | 25.4 | 1.3 |
| 1 0 44 | 1.8936 | 48.01 | 2 | 70.3 | 0.2 | 24.3 | 1.2 |
| 1 0 −44 | 1.8808 | 48.35 | 2 | 73.7 | 0.2 | 26.0 | 1.4 |
| 0 1 −44 | 1.8801 | 48.37 | 2 | 77.9 | 0.2 | 28.7 | 1.7 |
| 1 1 46 | 1.8567 | 49.02 | 2 | 42.2 | 0.1 | 31.0 | 1.9 |
| 0 1 46 | 1.8510 | 49.18 | 2 | 85.9 | 0.3 | 29.7 | 1.8 |
| 1 0 46 | 1.8497 | 49.22 | 2 | 86.2 | 0.3 | 24.2 | 1.2 |
| 1 0 −46 | 1.8372 | 49.58 | 2 | 86.4 | 0.3 | 25.0 | 1.2 |
| 0 1 −46 | 1.8365 | 49.60 | 2 | 88.1 | 0.3 | 29.9 | 1.8 |
| 1 1 −46 | 1.8297 | 49.79 | 2 | 43.3 | 0.1 | 35.5 | 2.5 |
| 1 0 47 | 1.8281 | 49.84 | 2 | 19.5 | 0.0 | 26.7 | 1.4 |
| 0 1 48 | 1.8082 | 50.43 | 2 | 91.8 | 0.3 | 29.4 | 1.6 |
| 1 0 48 | 1.8069 | 50.47 | 2 | 87.1 | 0.3 | 26.1 | 1.3 |
| 1 0 −48 | 1.7948 | 50.83 | 2 | 85.4 | 0.2 | 28.5 | 1.5 |
| 0 1 −48 | 1.7941 | 50.85 | 2 | 91.6 | 0.3 | 29.3 | 1.6 |
| 1 1 −48 | 1.7875 | 51.05 | 2 | 48.1 | 0.1 | 31.4 | 1.9 |
| 0 1 50 | 1.7666 | 51.70 | 2 | 90.6 | 0.3 | 27.9 | 1.4 |
| 0 1 −50 | 1.7529 | 52.14 | 2 | 88.7 | 0.2 | 27.5 | 1.4 |
| 0 0 66 | 1.7504 | 52.22 | 2 | 35.7 | 0.0 | 25.6 | 1.2 |
| 1 1 −50 | 1.7465 | 52.34 | 2 | 47.3 | 0.1 | 28.0 | 1.4 |
| 1 1 52 | 1.7314 | 52.83 | 2 | 41.6 | 0.1 | 29.1 | 1.5 |
| 0 1 −52 | 1.7129 | 53.45 | 2 | 76.7 | 0.2 | 27.5 | 1.3 |
| 0 0 68 | 1.6989 | 53.92 | 2 | 52.2 | 0.1 | 30.6 | 1.6 |
| 0 0 70 | 1.6504 | 55.65 | 2 | 63.5 | 0.1 | 33.5 | 1.8 |
| 0 0 72 | 1.6045 | 57.38 | 2 | 68.9 | 0.1 | 34.1 | 1.8 |
| 1 −1 0 | 1.5677 | 58.86 | 2 | 151.5 | 0.5 | 29.2 | 1.3 |
| 1 2 1 | 1.5672 | 58.88 | 2 | 135.7 | 0.4 | 33.5 | 1.7 |
| 0 0 74 | 1.5612 | 59.13 | 2 | 68.3 | 0.1 | 32.5 | 1.6 |
| 0 0 76 | 1.5201 | 60.89 | 2 | 62.2 | 0.1 | 28.8 | 1.2 |
| −1 1 20 | 1.5132 | 61.20 | 2 | 53.5 | 0.1 | 29.3 | 1.2 |
| 1 −1 20 | 1.5127 | 61.22 | 2 | 55.1 | 0.1 | 29.4 | 1.2 |
| 2 1 −19 | 1.5124 | 61.24 | 2 | 52.4 | 0.1 | 28.7 | 1.2 |
| 2 1 21 | 1.5115 | 61.28 | 2 | 55.3 | 0.1 | 29.3 | 1.2 |
| −1 1 22 | 1.5025 | 61.69 | 2 | 63.0 | 0.1 | 32.1 | 1.4 |
| 1 −1 22 | 1.5019 | 61.71 | 2 | 63.7 | 0.1 | 32.3 | 1.5 |
| 2 1 −21 | 1.5017 | 61.72 | 2 | 62.3 | 0.1 | 31.2 | 1.4 |
| 2 1 23 | 1.5007 | 61.77 | 2 | 63.7 | 0.1 | 32.1 | 1.4 |
| −1 1 24 | 1.4910 | 62.22 | 2 | 66.9 | 0.1 | 33.2 | 1.5 |
| 1 −1 24 | 1.4904 | 62.24 | 2 | 66.8 | 0.1 | 33.3 | 1.5 |
| 2 1 −23 | 1.4902 | 62.25 | 2 | 66.1 | 0.1 | 32.9 | 1.5 |
| 2 1 25 | 1.4892 | 62.30 | 2 | 66.8 | 0.1 | 32.5 | 1.5 |
| −1 1 26 | 1.4787 | 62.79 | 2 | 65.1 | 0.1 | 32.2 | 1.4 |
| 1 −1 26 | 1.4781 | 62.82 | 2 | 64.2 | 0.1 | 32.3 | 1.4 |
| 2 1 −25 | 1.4780 | 62.82 | 2 | 64.6 | 0.1 | 32.0 | 1.4 |
| 2 1 27 | 1.4769 | 62.88 | 2 | 63.6 | 0.1 | 31.9 | 1.4 |
| 1 0 66 | 1.4756 | 62.94 | 2 | 39.1 | 0.0 | 30.5 | 1.3 |
| −1 1 28 | 1.4658 | 63.40 | 2 | 57.8 | 0.1 | 29.4 | 1.2 |
| 1 −1 28 | 1.4652 | 63.44 | 2 | 56.4 | 0.1 | 29.0 | 1.1 |
| 2 1 −27 | 1.4651 | 63.44 | 2 | 57.2 | 0.1 | 29.7 | 1.2 |
| 1 0 −72 | 1.3772 | 68.02 | 2 | 62.9 | 0.1 | 39.0 | 1.8 |
| 0 1 −72 | 1.3766 | 68.05 | 2 | 74.8 | 0.1 | 42.2 | 2.2 |
| 1 1 73 | 1.3758 | 68.10 | 2 | 39.2 | 0.0 | 36.6 | 1.6 |
| 0 1 74 | 1.3581 | 69.11 | 2 | 81.0 | 0.1 | 31.3 | 1.2 |
| 0 2 0 | 1.3577 | 69.13 | 2 | 58.0 | 0.1 | 35.1 | 1.5 |
| 2 2 3 | 1.3564 | 69.21 | 2 | 69.5 | 0.1 | 33.5 | 1.3 |

### Limits

As a test, six supercells were drawn from the harmonic phonons' own distribution of displacements, with zero-point motion. This is the rms force that the harmonic constants miss in them, as a share of the whole, at the first of 100, 300 and 600 K where it passes 40%. The test's supercell is smaller than the phonons', and has harmonic constants of its own. A large share need not shift an element's mean frequency much.

| T (K) | All atoms of S14 | Li | Ti | Zr |
| --- | --- | --- | --- | --- |
| 600 | 42% | 43% | 48% | 34% |

Texture, absorption, anomalous scattering and diffuse scattering are left out. With the force constants interpolated between the supercell's own wave vectors, S14 has imaginary modes down to 0.04i THz, which are left out of any sum that meets them. They may be artefacts of that interpolation. In S14 42% of the rms force at 600 K isn't harmonic, so its values at that temperature and above are rough.

## Local structure and the atoms' vibrations of polymorph S14

The phonons here are calculated in the learned interatomic potential that was used for the structure search.

Total scattering and X-ray absorption fine structure see distances between atoms, blurred by vibration. Neighbours tend to move together, so the blur is less than their separate motions would give. For two atoms joined by the unit vector d, the mean square relative displacement is σ² = d·U₁·d + d·U₂·d − 2⟨(d·u₁)(d·u₂)⟩, where U is an atom's own mean square displacement and the last term is summed over all the phonons with their phases.

### Polymorph S14

The phonons are the learned potential's, from a supercell of 3496 atoms and a mesh of 26×26×2 wave vectors. Distances are those of its static structure, with no thermal expansion.

#### Near contacts

Each row is a set of contacts that symmetry makes equal, in the first shell of its two elements. Two elements are listed if their shortest distance is within 1.25 times the larger of their nearest-neighbour distances. A shell ends at the widest gap in their distances that begins within 1.35 times the shortest. σ² is in Å². The last column is the share of the two atoms' separate motion at 300 K that their moving together removes.

| Pair | Length (Å) | In the primitive cell | σ² at 20 K | σ² at 100 K | σ² at 200 K | σ² at 300 K | σ² at 450 K | σ² at 600 K | Correlation |
| --- | --- | --- | --- | --- | --- | --- | --- | --- | --- |
| Li–Li | 3.056 | 1 | 0.0206 | 0.0232 | 0.0326 | 0.0444 | 0.0635 | 0.0832 | 44% |
| Li–Li | 3.056 | 3 | 0.0205 | 0.0231 | 0.0324 | 0.0440 | 0.0630 | 0.0825 | 43% |
| Li–Li | 3.057 | 1 | 0.0207 | 0.0233 | 0.0329 | 0.0448 | 0.0641 | 0.0840 | 45% |
| Li–Li | 3.057 | 1 | 0.0206 | 0.0233 | 0.0327 | 0.0446 | 0.0637 | 0.0835 | 45% |
| Li–Li | 3.057 | 2 | 0.0204 | 0.0229 | 0.0321 | 0.0436 | 0.0624 | 0.0817 | 42% |
| Li–Li | 3.057 | 2 | 0.0206 | 0.0232 | 0.0326 | 0.0445 | 0.0636 | 0.0833 | 44% |
| Li–Li | 3.058 | 2 | 0.0206 | 0.0233 | 0.0328 | 0.0447 | 0.0639 | 0.0837 | 44% |
| Li–Li | 3.058 | 1 | 0.0207 | 0.0234 | 0.0329 | 0.0449 | 0.0642 | 0.0842 | 45% |
| Li–Li | 3.058 | 2 | 0.0205 | 0.0231 | 0.0324 | 0.0440 | 0.0629 | 0.0824 | 43% |
| Li–Li | 3.058 | 1 | 0.0206 | 0.0232 | 0.0326 | 0.0443 | 0.0634 | 0.0830 | 43% |
| Li–Li | 3.058 | 1 | 0.0204 | 0.0229 | 0.0321 | 0.0437 | 0.0624 | 0.0817 | 42% |
| Li–Li | 3.058 | 1 | 0.0206 | 0.0233 | 0.0327 | 0.0446 | 0.0638 | 0.0835 | 45% |
| Li–Li | 3.059 | 1 | 0.0206 | 0.0232 | 0.0327 | 0.0445 | 0.0636 | 0.0834 | 44% |
| Li–Li | 3.059 | 1 | 0.0205 | 0.0231 | 0.0324 | 0.0442 | 0.0632 | 0.0827 | 44% |
| Li–Li | 3.059 | 1 | 0.0206 | 0.0232 | 0.0326 | 0.0445 | 0.0636 | 0.0833 | 44% |
| Li–Li | 3.059 | 1 | 0.0207 | 0.0234 | 0.0330 | 0.0450 | 0.0643 | 0.0843 | 45% |
| Li–Li | 3.059 | 2 | 0.0205 | 0.0231 | 0.0324 | 0.0442 | 0.0631 | 0.0827 | 43% |
| Li–Li | 3.059 | 2 | 0.0206 | 0.0232 | 0.0326 | 0.0444 | 0.0635 | 0.0832 | 43% |
| Li–Li | 3.059 | 1 | 0.0205 | 0.0231 | 0.0324 | 0.0441 | 0.0631 | 0.0826 | 43% |
| Li–Li | 3.059 | 1 | 0.0206 | 0.0232 | 0.0326 | 0.0444 | 0.0635 | 0.0832 | 44% |
| Li–Li | 3.059 | 2 | 0.0206 | 0.0233 | 0.0328 | 0.0447 | 0.0639 | 0.0837 | 44% |
| Li–Li | 3.060 | 1 | 0.0206 | 0.0233 | 0.0327 | 0.0446 | 0.0637 | 0.0835 | 44% |
| Li–Li | 3.060 | 1 | 0.0205 | 0.0231 | 0.0324 | 0.0442 | 0.0632 | 0.0827 | 43% |
| Li–Li | 3.060 | 1 | 0.0204 | 0.0230 | 0.0322 | 0.0438 | 0.0627 | 0.0821 | 43% |
| Li–Li | 3.060 | 1 | 0.0204 | 0.0230 | 0.0322 | 0.0438 | 0.0626 | 0.0820 | 43% |
| Li–Li | 3.060 | 1 | 0.0205 | 0.0231 | 0.0324 | 0.0441 | 0.0630 | 0.0825 | 44% |
| Li–Li | 3.060 | 2 | 0.0205 | 0.0231 | 0.0325 | 0.0442 | 0.0632 | 0.0828 | 43% |
| Li–Li | 3.060 | 1 | 0.0205 | 0.0231 | 0.0325 | 0.0442 | 0.0632 | 0.0828 | 43% |
| Li–Li | 3.060 | 3 | 0.0204 | 0.0228 | 0.0318 | 0.0433 | 0.0618 | 0.0809 | 41% |
| Li–Li | 3.060 | 1 | 0.0205 | 0.0231 | 0.0324 | 0.0441 | 0.0630 | 0.0825 | 43% |
| Li–Li | 3.060 | 1 | 0.0205 | 0.0231 | 0.0325 | 0.0443 | 0.0633 | 0.0829 | 44% |
| Li–Li | 3.060 | 1 | 0.0206 | 0.0233 | 0.0327 | 0.0446 | 0.0637 | 0.0835 | 44% |
| Li–Li | 3.060 | 2 | 0.0204 | 0.0230 | 0.0322 | 0.0438 | 0.0626 | 0.0820 | 42% |
| Li–Li | 3.060 | 3 | 0.0204 | 0.0228 | 0.0319 | 0.0434 | 0.0620 | 0.0812 | 42% |
| Li–Li | 3.060 | 1 | 0.0204 | 0.0230 | 0.0322 | 0.0438 | 0.0626 | 0.0820 | 43% |
| Li–Li | 3.060 | 2 | 0.0206 | 0.0232 | 0.0327 | 0.0445 | 0.0637 | 0.0834 | 44% |
| Li–Li | 3.061 | 2 | 0.0205 | 0.0231 | 0.0325 | 0.0442 | 0.0632 | 0.0828 | 43% |
| Li–Li | 3.061 | 1 | 0.0206 | 0.0233 | 0.0327 | 0.0446 | 0.0638 | 0.0836 | 44% |
| Li–Li | 3.061 | 1 | 0.0205 | 0.0230 | 0.0322 | 0.0439 | 0.0627 | 0.0821 | 43% |
| Li–Li | 3.061 | 1 | 0.0205 | 0.0230 | 0.0322 | 0.0439 | 0.0627 | 0.0821 | 43% |
| Li–Li | 3.061 | 2 | 0.0205 | 0.0231 | 0.0324 | 0.0441 | 0.0631 | 0.0827 | 43% |
| Li–Li | 3.061 | 1 | 0.0204 | 0.0229 | 0.0321 | 0.0436 | 0.0624 | 0.0817 | 42% |
| Li–Li | 3.061 | 1 | 0.0204 | 0.0228 | 0.0319 | 0.0434 | 0.0620 | 0.0811 | 42% |
| Li–Li | 3.061 | 2 | 0.0205 | 0.0231 | 0.0325 | 0.0443 | 0.0633 | 0.0829 | 43% |
| Li–Li | 3.061 | 2 | 0.0205 | 0.0231 | 0.0324 | 0.0441 | 0.0631 | 0.0826 | 43% |
| Li–Li | 3.061 | 1 | 0.0205 | 0.0232 | 0.0325 | 0.0443 | 0.0634 | 0.0830 | 43% |
| Li–Li | 3.061 | 1 | 0.0206 | 0.0233 | 0.0327 | 0.0446 | 0.0638 | 0.0836 | 44% |
| Li–Li | 3.061 | 1 | 0.0205 | 0.0230 | 0.0322 | 0.0438 | 0.0626 | 0.0820 | 43% |
| Li–Li | 3.061 | 1 | 0.0204 | 0.0230 | 0.0322 | 0.0438 | 0.0625 | 0.0819 | 43% |
| Li–Li | 3.061 | 1 | 0.0204 | 0.0229 | 0.0321 | 0.0437 | 0.0624 | 0.0818 | 43% |
| Li–Li | 3.061 | 1 | 0.0204 | 0.0230 | 0.0322 | 0.0438 | 0.0626 | 0.0820 | 43% |
| Li–Li | 3.061 | 1 | 0.0205 | 0.0231 | 0.0325 | 0.0443 | 0.0633 | 0.0829 | 44% |
| Li–Li | 3.061 | 1 | 0.0204 | 0.0230 | 0.0322 | 0.0437 | 0.0625 | 0.0819 | 43% |
| Li–Li | 3.062 | 1 | 0.0205 | 0.0230 | 0.0323 | 0.0440 | 0.0628 | 0.0823 | 43% |
| Li–Li | 3.062 | 1 | 0.0205 | 0.0230 | 0.0323 | 0.0440 | 0.0629 | 0.0823 | 43% |
| Li–Li | 3.062 | 2 | 0.0204 | 0.0228 | 0.0319 | 0.0434 | 0.0620 | 0.0812 | 42% |
| Li–Li | 3.062 | 2 | 0.0204 | 0.0229 | 0.0321 | 0.0437 | 0.0624 | 0.0818 | 42% |
| Li–Li | 3.062 | 1 | 0.0206 | 0.0232 | 0.0326 | 0.0444 | 0.0634 | 0.0831 | 44% |
| Li–Li | 3.062 | 2 | 0.0205 | 0.0230 | 0.0322 | 0.0438 | 0.0626 | 0.0820 | 42% |
| Li–Li | 3.062 | 1 | 0.0205 | 0.0230 | 0.0323 | 0.0439 | 0.0628 | 0.0822 | 43% |
| Li–Li | 3.062 | 1 | 0.0204 | 0.0230 | 0.0322 | 0.0438 | 0.0626 | 0.0819 | 43% |
| Li–Li | 3.062 | 2 | 0.0205 | 0.0230 | 0.0322 | 0.0439 | 0.0627 | 0.0821 | 42% |
| Li–Li | 3.062 | 2 | 0.0204 | 0.0230 | 0.0321 | 0.0437 | 0.0625 | 0.0818 | 43% |
| Li–Li | 3.063 | 1 | 0.0205 | 0.0230 | 0.0322 | 0.0438 | 0.0626 | 0.0820 | 43% |
| Li–Li | 3.063 | 1 | 0.0205 | 0.0230 | 0.0322 | 0.0438 | 0.0626 | 0.0820 | 43% |
| Li–Li | 3.067 | 1 | 0.0204 | 0.0228 | 0.0318 | 0.0433 | 0.0618 | 0.0809 | 40% |
| Li–Li | 3.067 | 2 | 0.0205 | 0.0230 | 0.0322 | 0.0438 | 0.0626 | 0.0820 | 41% |
| Li–Li | 3.068 | 2 | 0.0204 | 0.0228 | 0.0319 | 0.0433 | 0.0618 | 0.0809 | 39% |
| Li–Li | 3.068 | 1 | 0.0205 | 0.0230 | 0.0322 | 0.0439 | 0.0627 | 0.0821 | 40% |
| Li–Li | 3.069 | 3 | 0.0208 | 0.0236 | 0.0334 | 0.0456 | 0.0653 | 0.0856 | 45% |
| Li–Li | 3.069 | 3 | 0.0207 | 0.0233 | 0.0327 | 0.0445 | 0.0637 | 0.0834 | 43% |
| Li–Li | 3.069 | 3 | 0.0208 | 0.0235 | 0.0332 | 0.0454 | 0.0649 | 0.0851 | 45% |
| Li–Li | 3.069 | 3 | 0.0208 | 0.0235 | 0.0331 | 0.0452 | 0.0646 | 0.0847 | 46% |
| Li–Li | 3.069 | 3 | 0.0204 | 0.0229 | 0.0320 | 0.0435 | 0.0621 | 0.0813 | 35% |
| Li–Li | 3.069 | 3 | 0.0207 | 0.0234 | 0.0330 | 0.0449 | 0.0643 | 0.0842 | 44% |
| Li–Li | 3.069 | 3 | 0.0208 | 0.0236 | 0.0334 | 0.0456 | 0.0653 | 0.0855 | 45% |
| Li–Li | 3.069 | 3 | 0.0207 | 0.0234 | 0.0329 | 0.0449 | 0.0643 | 0.0842 | 44% |
| Li–Li | 3.069 | 3 | 0.0208 | 0.0235 | 0.0331 | 0.0452 | 0.0647 | 0.0848 | 46% |
| Li–Li | 3.069 | 3 | 0.0204 | 0.0229 | 0.0319 | 0.0434 | 0.0619 | 0.0811 | 35% |
| Li–Li | 3.069 | 3 | 0.0208 | 0.0236 | 0.0334 | 0.0456 | 0.0653 | 0.0856 | 46% |
| Li–Li | 3.069 | 3 | 0.0208 | 0.0235 | 0.0331 | 0.0452 | 0.0647 | 0.0848 | 46% |
| Li–Li | 3.069 | 3 | 0.0208 | 0.0235 | 0.0331 | 0.0452 | 0.0646 | 0.0847 | 46% |
| Li–Li | 3.069 | 3 | 0.0207 | 0.0233 | 0.0328 | 0.0447 | 0.0639 | 0.0837 | 43% |
| Li–Li | 3.069 | 3 | 0.0209 | 0.0237 | 0.0335 | 0.0458 | 0.0655 | 0.0859 | 46% |
| Li–Li | 3.069 | 2 | 0.0205 | 0.0230 | 0.0321 | 0.0436 | 0.0623 | 0.0816 | 40% |
| Li–Li | 3.069 | 3 | 0.0208 | 0.0234 | 0.0329 | 0.0449 | 0.0642 | 0.0841 | 43% |
| Li–Li | 3.069 | 3 | 0.0208 | 0.0235 | 0.0331 | 0.0452 | 0.0646 | 0.0847 | 45% |
| Li–Li | 3.069 | 3 | 0.0207 | 0.0233 | 0.0328 | 0.0448 | 0.0641 | 0.0839 | 44% |
| Li–Li | 3.069 | 3 | 0.0207 | 0.0234 | 0.0330 | 0.0450 | 0.0644 | 0.0843 | 44% |
| Li–Li | 3.069 | 3 | 0.0207 | 0.0234 | 0.0330 | 0.0451 | 0.0645 | 0.0845 | 45% |
| Li–Li | 3.069 | 3 | 0.0209 | 0.0237 | 0.0336 | 0.0459 | 0.0657 | 0.0862 | 46% |
| Li–Li | 3.069 | 3 | 0.0208 | 0.0235 | 0.0331 | 0.0451 | 0.0645 | 0.0846 | 44% |
| Li–Li | 3.069 | 2 | 0.0206 | 0.0231 | 0.0323 | 0.0440 | 0.0628 | 0.0823 | 41% |
| Li–Li | 3.069 | 3 | 0.0208 | 0.0235 | 0.0331 | 0.0451 | 0.0646 | 0.0846 | 45% |
| Li–Li | 3.069 | 3 | 0.0208 | 0.0235 | 0.0332 | 0.0454 | 0.0649 | 0.0851 | 45% |
| Li–Li | 3.069 | 3 | 0.0208 | 0.0237 | 0.0335 | 0.0457 | 0.0655 | 0.0858 | 37% |
| Li–Li | 3.069 | 3 | 0.0208 | 0.0235 | 0.0331 | 0.0452 | 0.0647 | 0.0848 | 45% |
| Li–Li | 3.069 | 3 | 0.0208 | 0.0235 | 0.0332 | 0.0453 | 0.0648 | 0.0850 | 45% |
| Li–Li | 3.069 | 3 | 0.0208 | 0.0235 | 0.0332 | 0.0453 | 0.0648 | 0.0849 | 44% |
| Li–Li | 3.069 | 3 | 0.0208 | 0.0234 | 0.0331 | 0.0451 | 0.0645 | 0.0845 | 45% |
| Li–Li | 3.069 | 3 | 0.0209 | 0.0237 | 0.0335 | 0.0457 | 0.0655 | 0.0858 | 37% |
| Li–Li | 3.069 | 3 | 0.0208 | 0.0236 | 0.0334 | 0.0457 | 0.0654 | 0.0857 | 45% |
| Li–Li | 3.069 | 3 | 0.0208 | 0.0235 | 0.0331 | 0.0452 | 0.0647 | 0.0848 | 46% |
| Li–Li | 3.069 | 3 | 0.0207 | 0.0234 | 0.0330 | 0.0450 | 0.0644 | 0.0844 | 45% |
| Li–Li | 3.069 | 3 | 0.0207 | 0.0234 | 0.0329 | 0.0449 | 0.0642 | 0.0842 | 44% |
| Li–Li | 3.069 | 3 | 0.0209 | 0.0237 | 0.0336 | 0.0459 | 0.0657 | 0.0862 | 46% |
| Li–Li | 3.069 | 3 | 0.0207 | 0.0234 | 0.0329 | 0.0448 | 0.0641 | 0.0840 | 44% |
| Li–Li | 3.069 | 3 | 0.0208 | 0.0236 | 0.0334 | 0.0456 | 0.0653 | 0.0856 | 45% |
| Li–Li | 3.069 | 3 | 0.0207 | 0.0234 | 0.0331 | 0.0451 | 0.0645 | 0.0845 | 44% |
| Li–Li | 3.069 | 3 | 0.0208 | 0.0235 | 0.0331 | 0.0452 | 0.0647 | 0.0847 | 45% |
| Li–Li | 3.069 | 3 | 0.0208 | 0.0236 | 0.0334 | 0.0456 | 0.0652 | 0.0855 | 45% |
| Li–Li | 3.070 | 1 | 0.0205 | 0.0230 | 0.0321 | 0.0437 | 0.0624 | 0.0817 | 40% |
| Li–Li | 3.070 | 1 | 0.0206 | 0.0231 | 0.0323 | 0.0440 | 0.0629 | 0.0823 | 40% |
| Li–Li | 3.099 | 1 | 0.0197 | 0.0222 | 0.0308 | 0.0417 | 0.0595 | 0.0779 | 35% |
| Li–Li | 3.100 | 2 | 0.0197 | 0.0222 | 0.0308 | 0.0418 | 0.0595 | 0.0779 | 35% |
| Li–Li | 3.102 | 1 | 0.0195 | 0.0219 | 0.0302 | 0.0409 | 0.0582 | 0.0762 | 34% |
| Li–Li | 3.103 | 2 | 0.0195 | 0.0219 | 0.0303 | 0.0410 | 0.0583 | 0.0763 | 34% |
| Li–Li | 3.106 | 2 | 0.0198 | 0.0223 | 0.0310 | 0.0420 | 0.0599 | 0.0783 | 35% |
| Li–Li | 3.107 | 1 | 0.0198 | 0.0223 | 0.0310 | 0.0420 | 0.0600 | 0.0785 | 35% |
| Li–Li | 3.110 | 3 | 0.0195 | 0.0219 | 0.0302 | 0.0409 | 0.0582 | 0.0762 | 33% |
| Li–Zr | 3.208 | 1 | 0.0107 | 0.0121 | 0.0169 | 0.0230 | 0.0329 | 0.0430 | 41% |
| Li–Zr | 3.209 | 2 | 0.0107 | 0.0121 | 0.0170 | 0.0230 | 0.0329 | 0.0431 | 41% |
| Li–Zr | 3.211 | 3 | 0.0107 | 0.0122 | 0.0170 | 0.0231 | 0.0330 | 0.0432 | 41% |
| Li–Zr | 3.226 | 3 | 0.0110 | 0.0128 | 0.0181 | 0.0248 | 0.0356 | 0.0466 | 42% |
| Li–Zr | 3.228 | 1 | 0.0110 | 0.0128 | 0.0182 | 0.0249 | 0.0357 | 0.0468 | 43% |
| Li–Zr | 3.229 | 2 | 0.0110 | 0.0128 | 0.0182 | 0.0249 | 0.0357 | 0.0468 | 42% |
| Ti–Ti | 3.069 | 3 | 0.0051 | 0.0081 | 0.0140 | 0.0203 | 0.0299 | 0.0397 | 34% |
| Ti–Ti | 3.069 | 3 | 0.0057 | 0.0101 | 0.0179 | 0.0262 | 0.0388 | 0.0516 | 30% |
| Zr–Ti | 3.006 | 3 | 0.0033 | 0.0045 | 0.0073 | 0.0104 | 0.0153 | 0.0203 | 67% |
| Zr–Ti | 3.007 | 3 | 0.0033 | 0.0045 | 0.0073 | 0.0105 | 0.0154 | 0.0203 | 67% |
| Zr–Ti | 3.008 | 3 | 0.0032 | 0.0043 | 0.0068 | 0.0097 | 0.0143 | 0.0189 | 65% |
| Zr–Ti | 3.009 | 3 | 0.0032 | 0.0043 | 0.0069 | 0.0098 | 0.0143 | 0.0189 | 65% |
| Zr–Zr | 3.069 | 3 | 0.0027 | 0.0041 | 0.0069 | 0.0100 | 0.0148 | 0.0196 | 53% |
| Zr–Zr | 3.069 | 3 | 0.0027 | 0.0040 | 0.0069 | 0.0100 | 0.0147 | 0.0195 | 53% |
| Zr–Zr | 3.069 | 3 | 0.0028 | 0.0042 | 0.0073 | 0.0106 | 0.0156 | 0.0207 | 54% |
| Zr–Zr | 3.069 | 3 | 0.0028 | 0.0043 | 0.0073 | 0.0106 | 0.0157 | 0.0208 | 54% |

Where a shell is narrow, a measurement sees its thermal σ² and the static variance of its lengths added together. By kind, and split at any gap of over 0.2 Å, these are:

| Pair | Contacts in the primitive cell | Mean length (Å) | Static variance (Å²) | Thermal σ² at 20 K (Å²) | At 300 K | Range of lengths (Å) | Range of σ² at 300 K |
| --- | --- | --- | --- | --- | --- | --- | --- |
| Li–Li | 234 | 3.067 | 0.0001 | 0.0206 | 0.0445 | 3.056 to 3.110 | 0.0409 to 0.0459 |
| Li–Zr | 12 | 3.219 | 0.0001 | 0.0108 | 0.0240 | 3.208 to 3.229 | 0.0230 to 0.0249 |
| Ti–Ti | 6 | 3.069 | 0.0000 | 0.0054 | 0.0232 | 3.069 to 3.069 | 0.0203 to 0.0262 |
| Zr–Ti | 12 | 3.007 | 0.0000 | 0.0033 | 0.0101 | 3.006 to 3.009 | 0.0097 to 0.0105 |
| Zr–Zr | 12 | 3.069 | 0.0000 | 0.0028 | 0.0103 | 3.069 to 3.069 | 0.0100 to 0.0106 |

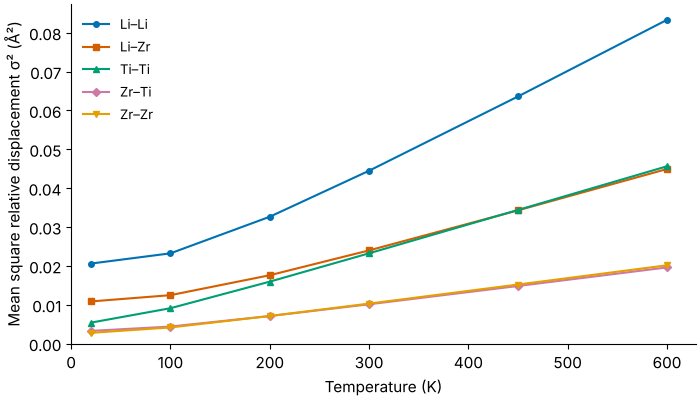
The mean σ² of each kind of near contact in S14. A stiff bond has a small value that rises slowly.

#### Pair distribution

Every pair within 13.5 Å adds a Gaussian of variance σ² at its distance. With ρᵢⱼ(r) the pairs of two elements per Å and per atom, each counted from both of its atoms, ρ the atoms per Å³ and w an element's weight, G(r) = Σ wᵢ·wⱼ·ρᵢⱼ(r)/(⟨w⟩²·r) − 4πr·ρ. Here ρ = 1/20.482. For X-rays w is taken as the atomic number, and for neutrons it is the natural element's scattering length in pymatgen's table. That length is negative for Li and Ti, whose pairs with the other elements give negative peaks. At 300 K, in 1/Å²:

| r (Å) | X-rays | neutrons |
| --- | --- | --- |
| 1.20 | −0.74 | −0.74 |
| 1.30 | −0.80 | −0.80 |
| 1.40 | −0.86 | −0.86 |
| 1.50 | −0.92 | −0.92 |
| 1.60 | −0.98 | −0.98 |
| 1.70 | −1.04 | −1.04 |
| 1.80 | −1.10 | −1.10 |
| 1.90 | −1.17 | −1.17 |
| 2.00 | −1.23 | −1.23 |
| 2.10 | −1.29 | −1.29 |
| 2.20 | −1.35 | −1.34 |
| 2.30 | −1.41 | −1.38 |
| 2.40 | −1.46 | −1.33 |
| 2.50 | −1.49 | −0.99 |
| 2.60 | −1.45 | 0.08 |
| 2.70 | −1.07 | 2.43 |
| 2.80 | 1.64 | 5.85 |
| 2.90 | 13.35 | 10.75 |
| 3.00 | 31.44 | 21.99 |
| 3.10 | 30.22 | 28.22 |
| 3.20 | 12.14 | 16.40 |
| 3.30 | 1.69 | 4.84 |
| 3.40 | −1.03 | 0.48 |
| 3.50 | −1.81 | −1.06 |
| 3.60 | −2.11 | −1.70 |
| 3.70 | −2.23 | −1.87 |
| 3.80 | −2.24 | −1.71 |
| 3.90 | −2.06 | −1.41 |
| 4.00 | −1.31 | −1.44 |
| 4.10 | 0.42 | −2.45 |
| 4.20 | 2.65 | −4.30 |
| 4.30 | 3.68 | −5.51 |
| 4.40 | 2.53 | −4.97 |
| 4.50 | 0.38 | −3.38 |
| 4.60 | −1.08 | −1.81 |
| 4.70 | −1.39 | −0.30 |
| 4.80 | −1.10 | 1.40 |
| 4.90 | −0.79 | 3.06 |
| 5.00 | 0.44 | 4.27 |
| 5.10 | 5.55 | 5.17 |
| 5.20 | 15.22 | 7.30 |
| 5.30 | 20.92 | 9.95 |
| 5.40 | 15.19 | 9.14 |
| 5.50 | 6.45 | 7.00 |
| 5.60 | 4.34 | 8.76 |
| 5.70 | 6.52 | 12.86 |
| 5.80 | 6.21 | 13.32 |
| 5.90 | 3.65 | 10.68 |
| 6.00 | 4.48 | 11.26 |
| 6.10 | 7.68 | 14.08 |
| 6.20 | 6.30 | 11.57 |
| 6.30 | 1.17 | 5.03 |
| 6.40 | −2.06 | 0.94 |
| 6.50 | −2.52 | −0.34 |
| 6.60 | −1.02 | −1.44 |
| 6.70 | 1.93 | −3.60 |
| 6.80 | 4.49 | −5.53 |
| 6.90 | 4.70 | −4.65 |
| 7.00 | 3.78 | −0.29 |
| 7.10 | 4.08 | 5.36 |
| 7.20 | 4.64 | 8.25 |
| 7.30 | 3.63 | 6.00 |
| 7.40 | 2.22 | 1.32 |
| 7.50 | 1.45 | −1.16 |
| 7.60 | 1.29 | 0.72 |
| 7.70 | 2.88 | 6.24 |
| 7.80 | 6.03 | 11.90 |
| 7.90 | 9.78 | 14.59 |
| 8.00 | 15.60 | 16.57 |

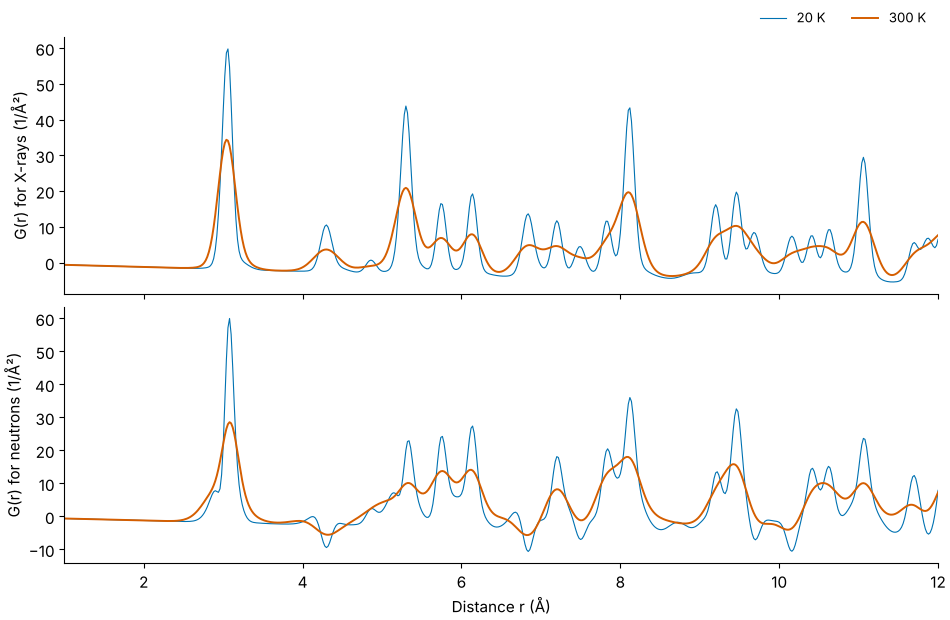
The reduced pair distribution function of S14 at 20 and 300 K, weighted for X-rays and for neutrons. The peaks' widths come from harmonic vibration alone, with no instrument's blur.

#### Kinetic energies and isotopes

An atom's kinetic energy K is half of its share of every mode's energy, and its mean force constant is its mass times its mean square angular frequency. K exceeds the classical 3kT/2 by an amount that, when hot, goes as the force constant over the mass, so among one element's sites the stiffest draws the heavy isotopes most. Modes too soft to count elsewhere are given their classical energy here. For a nominal isotope one unit heavier than the element's mean mass m, whether or not it has one, ln β = (K/kT − 3/2)/(m + 1), to first order in the mass. For the first site below at 300 K that is (42.633/25.852 − 1.5)/(6.94 + 1) = 18.78×10⁻³. Between two phases at equilibrium the difference of their 1000 ln β is the vibrational part of the fractionation, per thousand. In the heaviest elements the nucleus's size matters more.

| Element | Atoms | Nearest neighbour (Å) | K at 20 K (meV) | K at 300 K | K at 600 K | Force constant (N/m) | 1000 ln β at 300 K | At 600 K |
| --- | --- | --- | --- | --- | --- | --- | --- | --- |
| Li | 1 | 3.059 | 20.462 | 42.633 | 79.521 | 22 | 18.78 | 4.79 |
| Li | 1 | 3.067 | 20.352 | 42.565 | 79.486 | 21 | 18.45 | 4.70 |
| Li | 1 | 3.060 | 20.555 | 42.663 | 79.536 | 22 | 18.93 | 4.82 |
| Li | 1 | 3.060 | 20.513 | 42.649 | 79.529 | 22 | 18.86 | 4.81 |
| Li | 1 | 3.069 | 22.578 | 43.322 | 79.876 | 26 | 22.14 | 5.65 |
| Li | 1 | 3.061 | 20.601 | 42.677 | 79.544 | 22 | 19.00 | 4.84 |
| Li | 1 | 3.059 | 20.462 | 42.633 | 79.521 | 22 | 18.78 | 4.79 |
| Li | 1 | 3.060 | 20.592 | 42.675 | 79.542 | 22 | 18.98 | 4.84 |
| Li | 1 | 3.060 | 20.505 | 42.647 | 79.528 | 22 | 18.85 | 4.80 |
| Li | 1 | 3.069 | 22.699 | 43.371 | 79.902 | 26 | 22.38 | 5.71 |
| Li | 1 | 3.059 | 20.455 | 42.631 | 79.520 | 22 | 18.77 | 4.78 |
| Li | 1 | 3.060 | 20.505 | 42.647 | 79.528 | 22 | 18.85 | 4.80 |
| Li | 1 | 3.060 | 20.512 | 42.648 | 79.529 | 22 | 18.85 | 4.81 |
| Li | 1 | 3.060 | 20.597 | 42.675 | 79.542 | 22 | 18.98 | 4.84 |
| Li | 1 | 3.059 | 20.369 | 42.602 | 79.505 | 22 | 18.63 | 4.75 |
| Li | 1 | 3.069 | 20.278 | 42.545 | 79.475 | 21 | 18.35 | 4.67 |
| Li | 1 | 3.060 | 20.506 | 42.647 | 79.528 | 22 | 18.85 | 4.80 |
| Li | 1 | 3.060 | 20.577 | 42.668 | 79.539 | 22 | 18.95 | 4.83 |
| Li | 1 | 3.060 | 20.596 | 42.677 | 79.544 | 22 | 18.99 | 4.84 |
| Li | 1 | 3.061 | 20.511 | 42.646 | 79.528 | 22 | 18.85 | 4.80 |
| Li | 1 | 3.057 | 20.371 | 42.605 | 79.507 | 22 | 18.65 | 4.75 |
| Li | 1 | 3.069 | 20.304 | 42.555 | 79.481 | 21 | 18.40 | 4.69 |
| Li | 1 | 3.060 | 20.508 | 42.646 | 79.528 | 22 | 18.84 | 4.80 |
| Li | 1 | 3.059 | 20.567 | 42.668 | 79.539 | 22 | 18.95 | 4.83 |
| Li | 1 | 3.069 | 22.202 | 43.197 | 79.811 | 25 | 21.53 | 5.49 |
| Li | 1 | 3.058 | 20.437 | 42.625 | 79.517 | 22 | 18.74 | 4.78 |
| Li | 1 | 3.061 | 20.556 | 42.662 | 79.536 | 22 | 18.92 | 4.82 |
| Li | 1 | 3.057 | 20.579 | 42.673 | 79.542 | 22 | 18.97 | 4.84 |
| Li | 1 | 3.061 | 20.506 | 42.645 | 79.527 | 22 | 18.84 | 4.80 |
| Li | 1 | 3.069 | 22.093 | 43.152 | 79.788 | 25 | 21.31 | 5.44 |
| Li | 1 | 3.058 | 20.474 | 42.638 | 79.524 | 22 | 18.81 | 4.79 |
| Li | 1 | 3.059 | 20.434 | 42.623 | 79.516 | 22 | 18.73 | 4.77 |
| Li | 1 | 3.061 | 20.601 | 42.677 | 79.544 | 22 | 19.00 | 4.84 |
| Li | 1 | 3.057 | 20.502 | 42.643 | 79.526 | 22 | 18.83 | 4.80 |
| Li | 1 | 3.057 | 20.369 | 42.604 | 79.506 | 22 | 18.64 | 4.75 |
| Li | 1 | 3.067 | 20.293 | 42.547 | 79.476 | 21 | 18.36 | 4.68 |
| Li | 1 | 3.056 | 20.482 | 42.643 | 79.526 | 22 | 18.83 | 4.80 |
| Li | 1 | 3.056 | 20.568 | 42.667 | 79.538 | 22 | 18.95 | 4.83 |
| Li | 1 | 3.056 | 20.437 | 42.626 | 79.518 | 22 | 18.75 | 4.78 |
| Li | 1 | 3.058 | 20.475 | 42.638 | 79.523 | 22 | 18.80 | 4.79 |
| Ti | 1 | 3.008 | 14.926 | 40.899 | 78.628 | 82 | 1.68 | 0.42 |
| Ti | 1 | 3.006 | 14.532 | 40.815 | 78.585 | 78 | 1.61 | 0.41 |
| Zr | 1 | 3.009 | 11.791 | 40.147 | 78.246 | 100 | 0.57 | 0.14 |
| Zr | 1 | 3.008 | 11.799 | 40.149 | 78.248 | 100 | 0.58 | 0.15 |
| Zr | 1 | 3.006 | 11.605 | 40.121 | 78.233 | 98 | 0.56 | 0.14 |
| Zr | 1 | 3.007 | 11.593 | 40.117 | 78.231 | 98 | 0.56 | 0.14 |

### Limits

As a test, six supercells were drawn from the harmonic phonons' own distribution of displacements, with zero-point motion. This is the rms force that the harmonic constants miss in them, as a share of the whole, at the first of 100, 300 and 600 K where it passes 40%. The test's supercell is smaller than the phonons', and has harmonic constants of its own. A large share need not shift an element's mean frequency much.

| T (K) | All atoms of S14 | Li | Ti | Zr |
| --- | --- | --- | --- | --- |
| 600 | 42% | 43% | 48% | 34% |

The motion is harmonic, so the peaks are symmetric. These values have no error bar of their own. With the force constants interpolated between the supercell's own wave vectors, S14 has imaginary modes down to 0.04i THz, which are left out of any sum that meets them. They may be artefacts of that interpolation. In S14 42% of the rms force at 600 K isn't harmonic, so its values at that temperature and above are rough.

## Optical properties of Li20Zr2Ti in polymorph S14

It is one ordered structure, in space group P1.

#### Set-up

The cell has 46 atoms, and these vectors in Å, which fix the axes x, y and z and all fractional coordinates: a₁ = (3.1082, -0.0007, -0.0018); a₂ = (-1.5544, 2.6936, 0.0014); a₃ = (-1.3824, -0.9764, 114.7162). The ground state is that of r²SCAN+rVV10 in VASP, at 600 eV on a 12×12×1 mesh, with 192 valence electrons.

```
       N       E                     dE             d eps       ncg     rms          rms(c)
DAV:   1    -0.562017301412E+03   -0.56202E+03   -0.61554E+02 32652   0.435E+01    0.705E+01
DAV:   2    -0.766572342248E+03   -0.20456E+03   -0.45615E+03 34024   0.225E+02    0.781E+01
DAV:   3    -0.374525536077E+03    0.39205E+03   -0.48407E+02 35624   0.167E+02    0.350E+01
DAV:   4    -0.295713702446E+03    0.78812E+02   -0.92212E+01 31552   0.340E+01    0.267E+01
DAV:   5    -0.292589839968E+03    0.31239E+01   -0.14014E+02 36352   0.443E+01    0.185E+01
DAV:   6    -0.288553973788E+03    0.40359E+01   -0.77418E+01 34288   0.151E+01    0.126E+01
DAV:   7    -0.290662635418E+03   -0.21087E+01   -0.22103E+01 33072   0.112E+01    0.102E+01
DAV:   8    -0.289063645442E+03    0.15990E+01   -0.15468E+01 33152   0.724E+00    0.840E+00
DAV:   9    -0.290493360385E+03   -0.14297E+01   -0.10176E+01 34040   0.103E+01    0.151E+01
DAV:  10    -0.288680659912E+03    0.18127E+01   -0.44135E+00 35312   0.571E+00    0.752E+00
DAV:  11    -0.288933047901E+03   -0.25239E+00   -0.89725E-01 33624   0.226E+00    0.744E+00
DAV:  12    -0.288727674053E+03    0.20537E+00   -0.14092E+00 34776   0.297E+00    0.499E+00
DAV:  13    -0.288427328438E+03    0.30035E+00   -0.10103E+00 35032   0.282E+00    0.329E+00
DAV:  14    -0.288274514217E+03    0.15281E+00   -0.57441E-01 33260   0.246E+00    0.116E+00
DAV:  15    -0.288279378390E+03   -0.48642E-02   -0.10050E-01 33264   0.115E+00    0.955E-01
DAV:  16    -0.288260240299E+03    0.19138E-01   -0.10091E-01 35432   0.747E-01    0.354E-01
DAV:  17    -0.288262519380E+03   -0.22791E-02   -0.24027E-02 32680   0.468E-01    0.318E-01
DAV:  18    -0.288262702633E+03   -0.18325E-03   -0.12289E-02 33808   0.368E-01    0.262E-01
DAV:  19    -0.288261083607E+03    0.16190E-02   -0.85689E-03 32168   0.283E-01    0.136E-01
DAV:  20    -0.288260965418E+03    0.11819E-03   -0.81420E-04 31428   0.122E-01    0.838E-02
DAV:  21    -0.288260922483E+03    0.42935E-04   -0.29838E-04 29960   0.689E-02    0.390E-02
DAV:  22    -0.288260935115E+03   -0.12632E-04   -0.72240E-05 26216   0.331E-02
   1 F= -.28826094E+03 E0= -.28820338E+03  d E =-.115108E+00
```

Its density was then held while many empty bands were found on other meshes. ε₂ is the sum of the squared dipoles of all the vertical transitions at each energy, broadened by Gaussians of 0.2 eV, and ε₁ follows from it by the Kramers–Kronig relation. This treats electrons and holes as independent, so it has no excitons, no local fields and no transitions that need a phonon. These are the optical run's main settings.

```
ENCUT = 600
NBANDS = 366
ISMEAR = 0
SIGMA = 0.2
METAGGA = R2SCAN
LUSE_VDW = True
BPARAM = 11.95
CPARAM = 0.0093
ICHARG = 11
LOPTICS = True
OMEGAMAX = 120
NEDOS = 12001
CSHIFT = 0.01
```

#### Convergence

Bands cross the Fermi level, so there is no gap, and the free electrons screen light with a plasma energy ωp, which their velocities at the Fermi level set. The run has no spin. Magnetic order or a larger cell, which it doesn't allow, could open a gap. A run is complete up to its top band's lowest level, measured from the Fermi level, and VASP rounds the number of bands up to suit its processors.

On the 4×4×2 mesh VASP gives this tensor of ωp², in eV²:

```
 plasma frequency squared (from intraband transitions)
      31.856       0.026      -0.025
       0.026      31.827       0.006
      -0.025       0.006       1.566
```

On the 5×5×2 mesh VASP gives this tensor of ωp², in eV²:

```
 plasma frequency squared (from intraband transitions)
      15.927      -0.023       0.130
      -0.023      15.878       0.072
       0.130       0.072       9.059
```

On the 6×6×2 mesh VASP gives this tensor of ωp², in eV²:

```
 plasma frequency squared (from intraband transitions)
      33.273      -0.047      -0.014
      -0.047      33.238       0.015
      -0.014       0.015       4.971
```

| Mesh | Distinct points | Bands | Complete to (eV) | ωp² along x (eV²) | Along y | Along z |
| --- | --- | --- | --- | --- | --- | --- |
| 4×4×2 | 20 | 368 | 19.49 | 31.86 | 31.83 | 1.57 |
| 5×5×2 | 26 | 368 | 19.48 | 15.93 | 15.88 | 9.06 |
| 6×6×2 | 40 | 368 | 19.52 | 33.27 | 33.24 | 4.97 |

A metal's sums are rough, so the meshes are averaged. The free electrons add −ωp² / (ω (ω + iγ)) to the tensor, with an assumed damping γ of 0.1 eV. VASP's mean ωp² is 19.733 eV², whose root is 4.44 eV. That is rough, and its filling is smeared by 0.2 eV. The calculation of the carriers, which interpolates the bands to a far denser mesh, gave principal plasma energies of 1.795, 5.569 and 5.578 eV. Those are used from here on, along their own axes: 1.795 eV along (0.00, 0.00, 1.00), 5.569 eV along (0.68, 0.73, 0.00) and 5.578 eV along (0.73, -0.68, 0.00).

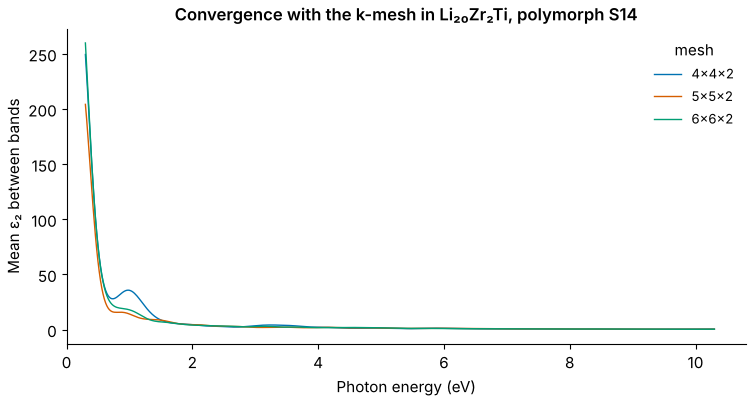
The mean ε₂ of transitions between bands on each k-mesh, as calculated, with no shift and no further smoothing.

#### The spectrum

 These are rows of VASP's imaginary part, every 0.1 eV and then every 0.5, on the 6×6×2 mesh, which has only the transitions between bands.

```
  frequency dependent IMAGINARY DIELECTRIC FUNCTION (independent particle, no local field effects) density-density
     E(ev)      X         Y         Z
    0.100000  129.736541  130.374745  489.581407
    0.200000  154.495153  155.207223  682.223381
    0.300000  109.991008  110.287744  559.771011
    0.400000   67.891928   67.712414  319.668494
    0.500000   45.284055   44.865308  136.360668
    0.600000   32.937764   32.576401   49.793913
    0.700000   25.543763   25.420241   22.207642
    0.800000   22.284390   22.429101   15.763220
    0.900000   21.761241   22.074421   13.352479
    1.000000   21.428003   21.736790   10.736833
    1.100000   19.257424   19.444161    8.202711
    1.200000   15.278909   15.329292    6.498019
    1.300000   11.332255   11.292171    5.731314
    1.400000    8.821432    8.743505    5.641171
    1.500000    7.645734    7.554782    5.820059
    1.600000    7.046581    6.959164    5.674277
    1.700000    6.455543    6.389244    4.959635
    1.800000    5.701883    5.659165    4.151389
    1.900000    4.942067    4.922702    3.725948
    2.000000    4.431692    4.437010    3.555338
    2.100000    4.195796    4.210914    3.300287
    2.200000    4.055989    4.058165    2.947769
    2.300000    3.929211    3.915173    2.676037
    2.400000    3.851294    3.837312    2.482599
    2.500000    3.768856    3.767172    2.270941
    2.600000    3.530461    3.539505    2.101797
    2.700000    3.144435    3.154730    2.065410
    2.800000    2.841575    2.835642    2.107095
    2.900000    2.814923    2.768521    2.148532
    3.000000    3.063916    2.966253    2.194677
    3.100000    3.366073    3.243852    2.262852
    3.200000    3.334543    3.245013    2.303010
    3.300000    2.857682    2.829486    2.312543
    3.400000    2.336381    2.337146    2.406544
    3.500000    2.162703    2.155352    2.559491
    3.600000    2.278920    2.263247    2.546777
    3.700000    2.360740    2.346655    2.288897
    3.800000    2.229812    2.214810    1.954754
    3.900000    1.986451    1.965807    1.752498
    4.000000    1.793968    1.768832    1.791330
    4.100000    1.708522    1.681792    1.999978
    4.200000    1.697113    1.673723    2.155616
    4.300000    1.748040    1.733900    2.124677
    4.400000    1.883371    1.875136    1.959543
    4.500000    2.040613    2.029948    1.762243
    4.600000    2.094090    2.081744    1.612128
    4.700000    2.021606    2.012552    1.553766
    4.800000    1.921869    1.916170    1.573423
    4.900000    1.848093    1.842818    1.574212
    5.000000    1.742883    1.735915    1.461419
    5.100000    1.559156    1.551551    1.278186
    5.200000    1.348108    1.343100    1.131118
    5.300000    1.199109    1.197752    1.055534
    5.400000    1.141857    1.142747    1.053574
    5.500000    1.127170    1.129599    1.137307
    5.600000    1.096380    1.100547    1.266476
    5.700000    1.044942    1.050182    1.328575
    5.800000    1.004616    1.008886    1.250186
    5.900000    0.990753    0.992643    1.085696
    6.000000    0.989270    0.990127    0.938220
    6.100000    0.965368    0.966664    0.856197
    6.200000    0.899903    0.900880    0.843420
    6.300000    0.828426    0.828559    0.893110
    6.400000    0.791418    0.791909    0.972269
    6.500000    0.783222    0.784534    1.024135
    6.600000    0.779979    0.780186    1.002420
    6.700000    0.766149    0.764219    0.905001
    6.800000    0.740181    0.738143    0.781904
    6.900000    0.718758    0.718856    0.688136
    7.000000    0.718825    0.720666    0.638887
    7.100000    0.727396    0.728853    0.613647
    7.200000    0.711535    0.711194    0.602514
    7.300000    0.673583    0.671708    0.625548
    7.400000    0.652583    0.651538    0.674483
    7.500000    0.657720    0.660273    0.695462
    7.600000    0.661341    0.666544    0.658508
    7.700000    0.648309    0.652527    0.587995
    7.800000    0.616543    0.618333    0.521222
    7.900000    0.570082    0.570089    0.480475
    8.000000    0.538660    0.536896    0.476779
    8.100000    0.548814    0.546007    0.512492
    8.200000    0.576739    0.576459    0.570882
    8.300000    0.575916    0.580559    0.617633
    8.400000    0.545137    0.552029    0.630924
    8.500000    0.522130    0.526830    0.612538
    8.600000    0.517141    0.517628    0.568378
    8.700000    0.511638    0.508641    0.505529
    8.800000    0.501866    0.496770    0.438809
    8.900000    0.489474    0.483039    0.385622
    9.000000    0.462494    0.455710    0.362165
    9.100000    0.416872    0.411155    0.374077
    9.200000    0.370126    0.366101    0.402326
    9.300000    0.338858    0.336321    0.416562
    9.400000    0.324429    0.323424    0.408287
    9.500000    0.321517    0.322682    0.394471
    9.600000    0.322667    0.326580    0.389733
    9.700000    0.319946    0.325725    0.392003
    9.800000    0.308787    0.313661    0.395587
    9.900000    0.293516    0.295424    0.399822
   10.000000    0.286688    0.286464    0.402887
   10.100000    0.297917    0.297310    0.402560
   10.200000    0.323070    0.322855    0.399153
   10.300000    0.348394    0.349714    0.395440
   10.500000    0.363437    0.370515    0.387611
   11.000000    0.340815    0.344140    0.495345
   11.500000    0.380030    0.377339    0.503578
   12.000000    0.338011    0.340439    0.372980
   12.500000    0.303106    0.302352    0.340558
   13.000000    0.286003    0.285230    0.302640
   13.500000    0.239898    0.240811    0.267910
   14.000000    0.216471    0.216100    0.217146
   14.500000    0.182904    0.184277    0.215919
   15.000000    0.167282    0.167134    0.203133
   15.500000    0.138391    0.137640    0.187497
   16.000000    0.150276    0.149923    0.140672
   16.500000    0.107652    0.107740    0.132733
   17.000000    0.099656    0.099080    0.108332
   17.500000    0.092350    0.092666    0.110379
   18.000000    0.102221    0.101561    0.112836
   18.500000    0.112466    0.112864    0.091493
   19.000000    0.068380    0.068279    0.065950
```

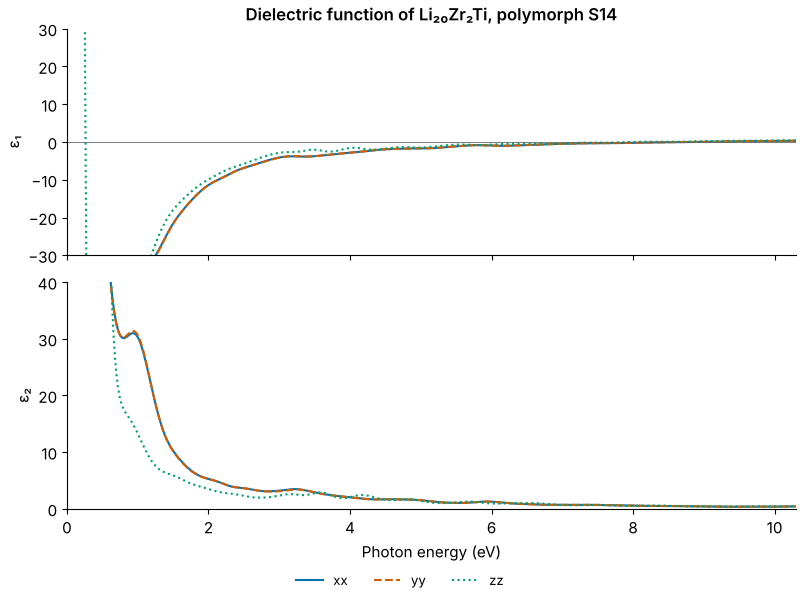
The real (top) and imaginary (bottom) diagonal parts of the dielectric tensor from independent transitions in r²SCAN+rVV10, with the free electrons' term. It is drawn from 0.1 eV, with the scales cut.

The table gives the tensor that results, in the axes above, each value as a mean over 0.02 eV. The complex index is n + ik = √ε, the absorption coefficient is α = 4πk/λ, and the reflectance face on is |(√ε − 1)/(√ε + 1)|². In the table n, k and α are those of the mean of the tensor's diagonal, and R is the mean over its three principal polarisations.

| Energy (eV) | ε₁ xx | ε₁ yy | ε₁ zz | ε₂ xx | ε₂ yy | ε₂ zz | n | k | α (1/µm) | R (%) |
| --- | --- | --- | --- | --- | --- | --- | --- | --- | --- | --- |
| 0.2 | -562.23 | -562.28 | 213.78 | 418.91 | 419.75 | 670.36 | 11.915 | 21.108 | 42.79 | 93.1 |
| 0.3 | -299.55 | -300.09 | -102.97 | 189.38 | 189.73 | 552.41 | 8.796 | 17.651 | 53.67 | 92.8 |
| 0.4 | -188.03 | -188.52 | -240.57 | 103.74 | 103.58 | 320.41 | 5.699 | 15.433 | 62.57 | 92.8 |
| 0.5 | -126.52 | -126.69 | -221.08 | 63.23 | 62.83 | 137.64 | 3.376 | 13.019 | 65.98 | 92.9 |
| 0.6 | -87.88 | -87.73 | -152.95 | 42.47 | 42.10 | 50.87 | 2.114 | 10.677 | 64.93 | 92.7 |
| 0.7 | -61.54 | -61.19 | -99.20 | 32.62 | 32.47 | 23.63 | 1.687 | 8.765 | 62.18 | 91.3 |
| 0.8 | -44.25 | -43.88 | -68.59 | 30.11 | 30.22 | 17.59 | 1.746 | 7.436 | 60.29 | 88.3 |
| 0.9 | -35.56 | -35.34 | -52.35 | 30.87 | 31.20 | 15.61 | 1.934 | 6.695 | 61.07 | 85.4 |
| 1.0 | -33.16 | -33.19 | -42.70 | 30.29 | 30.67 | 13.28 | 1.953 | 6.337 | 64.23 | 84.4 |
| 1.1 | -32.77 | -32.99 | -35.61 | 26.61 | 26.86 | 10.60 | 1.758 | 6.073 | 67.71 | 84.9 |
| 1.2 | -31.40 | -31.66 | -29.64 | 21.22 | 21.30 | 8.37 | 1.475 | 5.751 | 69.95 | 85.7 |
| 1.3 | -28.50 | -28.70 | -24.66 | 16.16 | 16.14 | 7.00 | 1.221 | 5.364 | 70.68 | 86.1 |
| 1.4 | -24.90 | -25.04 | -20.79 | 12.52 | 12.46 | 6.32 | 1.050 | 4.968 | 70.49 | 85.9 |
| 1.5 | -21.59 | -21.70 | -18.00 | 10.23 | 10.15 | 5.89 | 0.948 | 4.618 | 70.21 | 85.2 |
| 1.6 | -18.94 | -18.99 | -15.91 | 8.63 | 8.53 | 5.35 | 0.868 | 4.324 | 70.12 | 84.6 |
| 1.7 | -16.68 | -16.68 | -14.09 | 7.32 | 7.24 | 4.72 | 0.793 | 4.055 | 69.87 | 84.1 |
| 1.8 | -14.63 | -14.62 | -12.45 | 6.33 | 6.28 | 4.22 | 0.738 | 3.801 | 69.35 | 83.3 |
| 1.9 | -12.85 | -12.84 | -11.08 | 5.67 | 5.64 | 3.84 | 0.707 | 3.572 | 68.79 | 82.1 |
| 2.0 | -11.41 | -11.41 | -9.94 | 5.26 | 5.25 | 3.47 | 0.690 | 3.376 | 68.43 | 80.8 |
| 2.1 | -10.33 | -10.34 | -8.88 | 4.91 | 4.91 | 3.11 | 0.671 | 3.210 | 68.32 | 79.8 |
| 2.2 | -9.43 | -9.45 | -7.89 | 4.45 | 4.45 | 2.85 | 0.641 | 3.055 | 68.12 | 78.9 |
| 2.3 | -8.47 | -8.50 | -7.06 | 4.00 | 4.00 | 2.69 | 0.616 | 2.896 | 67.52 | 77.8 |
| 2.4 | -7.56 | -7.58 | -6.40 | 3.76 | 3.76 | 2.52 | 0.609 | 2.748 | 66.84 | 76.2 |
| 2.5 | -6.86 | -6.88 | -5.78 | 3.62 | 3.62 | 2.28 | 0.606 | 2.622 | 66.43 | 74.7 |
| 2.6 | -6.29 | -6.33 | -5.10 | 3.42 | 3.42 | 2.06 | 0.593 | 2.501 | 65.90 | 73.4 |
| 2.7 | -5.69 | -5.74 | -4.40 | 3.20 | 3.20 | 1.96 | 0.587 | 2.371 | 64.89 | 71.5 |
| 2.8 | -5.08 | -5.15 | -3.78 | 3.09 | 3.06 | 1.99 | 0.604 | 2.244 | 63.68 | 68.4 |
| 2.9 | -4.54 | -4.62 | -3.25 | 3.09 | 3.03 | 2.11 | 0.644 | 2.134 | 62.72 | 64.5 |
| 3.0 | -4.12 | -4.17 | -2.87 | 3.19 | 3.09 | 2.33 | 0.699 | 2.052 | 62.40 | 60.4 |
| 3.1 | -3.86 | -3.85 | -2.71 | 3.35 | 3.22 | 2.54 | 0.755 | 2.010 | 63.17 | 57.4 |
| 3.2 | -3.80 | -3.73 | -2.67 | 3.46 | 3.38 | 2.55 | 0.782 | 2.003 | 64.98 | 56.3 |
| 3.3 | -3.87 | -3.80 | -2.49 | 3.39 | 3.38 | 2.43 | 0.769 | 1.994 | 66.71 | 56.4 |
| 3.4 | -3.87 | -3.84 | -2.17 | 3.16 | 3.17 | 2.47 | 0.747 | 1.963 | 67.63 | 56.0 |
| 3.5 | -3.76 | -3.76 | -2.06 | 2.89 | 2.88 | 2.75 | 0.735 | 1.932 | 68.54 | 55.7 |
| 3.6 | -3.60 | -3.59 | -2.31 | 2.65 | 2.62 | 2.87 | 0.708 | 1.915 | 69.89 | 56.7 |
| 3.7 | -3.40 | -3.38 | -2.56 | 2.45 | 2.42 | 2.55 | 0.657 | 1.883 | 70.61 | 58.1 |
| 3.8 | -3.20 | -3.18 | -2.41 | 2.28 | 2.27 | 2.08 | 0.609 | 1.817 | 69.98 | 58.4 |
| 3.9 | -3.02 | -3.01 | -1.96 | 2.15 | 2.14 | 1.87 | 0.592 | 1.736 | 68.62 | 56.9 |
| 4.0 | -2.86 | -2.85 | -1.59 | 2.02 | 2.01 | 2.04 | 0.605 | 1.672 | 67.79 | 54.3 |
| 4.1 | -2.69 | -2.68 | -1.56 | 1.89 | 1.87 | 2.34 | 0.619 | 1.641 | 68.21 | 53.4 |
| 4.2 | -2.50 | -2.48 | -1.83 | 1.76 | 1.74 | 2.41 | 0.607 | 1.625 | 69.16 | 54.0 |
| 4.3 | -2.29 | -2.27 | -2.03 | 1.67 | 1.66 | 2.16 | 0.575 | 1.590 | 69.28 | 54.3 |
| 4.4 | -2.08 | -2.07 | -1.98 | 1.65 | 1.65 | 1.81 | 0.555 | 1.534 | 68.39 | 53.5 |
| 4.5 | -1.94 | -1.93 | -1.76 | 1.67 | 1.67 | 1.59 | 0.556 | 1.479 | 67.44 | 51.7 |
| 4.6 | -1.86 | -1.86 | -1.52 | 1.68 | 1.67 | 1.53 | 0.566 | 1.438 | 67.03 | 49.8 |
| 4.7 | -1.80 | -1.79 | -1.37 | 1.66 | 1.65 | 1.58 | 0.578 | 1.410 | 67.18 | 48.3 |
| 4.8 | -1.75 | -1.74 | -1.37 | 1.63 | 1.62 | 1.66 | 0.584 | 1.400 | 68.10 | 47.6 |
| 4.9 | -1.72 | -1.72 | -1.47 | 1.59 | 1.59 | 1.60 | 0.569 | 1.400 | 69.54 | 48.5 |
| 5.0 | -1.72 | -1.71 | -1.50 | 1.51 | 1.50 | 1.39 | 0.529 | 1.388 | 70.33 | 50.3 |
| 5.1 | -1.69 | -1.68 | -1.39 | 1.38 | 1.37 | 1.17 | 0.484 | 1.349 | 69.72 | 51.8 |
| 5.2 | -1.60 | -1.59 | -1.18 | 1.24 | 1.23 | 1.04 | 0.452 | 1.290 | 67.99 | 51.9 |
| 5.3 | -1.47 | -1.45 | -0.98 | 1.12 | 1.11 | 1.00 | 0.440 | 1.223 | 65.70 | 50.4 |
| 5.4 | -1.31 | -1.30 | -0.81 | 1.05 | 1.05 | 1.02 | 0.449 | 1.158 | 63.40 | 47.5 |
| 5.5 | -1.16 | -1.15 | -0.69 | 1.02 | 1.02 | 1.11 | 0.475 | 1.107 | 61.73 | 44.1 |
| 5.6 | -1.02 | -1.01 | -0.67 | 1.02 | 1.03 | 1.22 | 0.507 | 1.076 | 61.06 | 41.1 |
| 5.7 | -0.89 | -0.89 | -0.75 | 1.08 | 1.09 | 1.26 | 0.537 | 1.064 | 61.47 | 38.7 |
| 5.8 | -0.84 | -0.84 | -0.83 | 1.18 | 1.19 | 1.18 | 0.554 | 1.068 | 62.80 | 37.7 |
| 5.9 | -0.88 | -0.88 | -0.81 | 1.26 | 1.26 | 1.02 | 0.549 | 1.077 | 64.42 | 38.4 |
| 6.0 | -0.97 | -0.97 | -0.69 | 1.25 | 1.24 | 0.92 | 0.528 | 1.075 | 65.40 | 39.5 |
| 6.1 | -1.02 | -1.02 | -0.56 | 1.15 | 1.15 | 0.90 | 0.504 | 1.059 | 65.49 | 40.1 |
| 6.2 | -1.01 | -1.01 | -0.48 | 1.03 | 1.03 | 0.94 | 0.483 | 1.034 | 65.00 | 40.5 |
| 6.3 | -0.95 | -0.95 | -0.46 | 0.92 | 0.92 | 0.97 | 0.469 | 1.004 | 64.11 | 40.6 |
| 6.4 | -0.88 | -0.88 | -0.45 | 0.86 | 0.85 | 0.99 | 0.462 | 0.973 | 63.14 | 40.2 |
| 6.5 | -0.81 | -0.81 | -0.45 | 0.81 | 0.81 | 1.00 | 0.459 | 0.950 | 62.57 | 39.8 |
| 6.6 | -0.75 | -0.75 | -0.49 | 0.76 | 0.76 | 0.99 | 0.450 | 0.930 | 62.19 | 39.9 |
| 6.7 | -0.68 | -0.67 | -0.54 | 0.72 | 0.72 | 0.93 | 0.436 | 0.904 | 61.41 | 39.9 |
| 6.8 | -0.60 | -0.60 | -0.55 | 0.70 | 0.69 | 0.83 | 0.424 | 0.872 | 60.08 | 39.3 |
| 6.9 | -0.54 | -0.53 | -0.50 | 0.69 | 0.69 | 0.72 | 0.419 | 0.836 | 58.45 | 38.2 |
| 7.0 | -0.49 | -0.48 | -0.41 | 0.69 | 0.68 | 0.65 | 0.420 | 0.800 | 56.72 | 36.7 |
| 7.1 | -0.44 | -0.44 | -0.32 | 0.68 | 0.67 | 0.62 | 0.428 | 0.765 | 55.05 | 34.7 |
| 7.2 | -0.40 | -0.39 | -0.25 | 0.67 | 0.67 | 0.61 | 0.443 | 0.736 | 53.69 | 32.3 |
| 7.3 | -0.36 | -0.35 | -0.19 | 0.68 | 0.69 | 0.63 | 0.463 | 0.719 | 53.16 | 30.2 |
| 7.4 | -0.35 | -0.35 | -0.16 | 0.68 | 0.69 | 0.66 | 0.474 | 0.715 | 53.62 | 29.3 |
| 7.5 | -0.34 | -0.34 | -0.17 | 0.67 | 0.67 | 0.67 | 0.469 | 0.712 | 54.12 | 29.6 |
| 7.6 | -0.32 | -0.32 | -0.19 | 0.64 | 0.64 | 0.63 | 0.456 | 0.697 | 53.70 | 30.0 |
| 7.7 | -0.29 | -0.29 | -0.17 | 0.62 | 0.62 | 0.57 | 0.448 | 0.673 | 52.54 | 29.6 |
| 7.8 | -0.28 | -0.28 | -0.11 | 0.61 | 0.61 | 0.52 | 0.446 | 0.649 | 51.31 | 28.9 |
| 7.9 | -0.27 | -0.26 | -0.05 | 0.58 | 0.58 | 0.49 | 0.444 | 0.624 | 49.98 | 28.0 |
| 8.0 | -0.24 | -0.24 | 0.01 | 0.55 | 0.55 | 0.50 | 0.446 | 0.597 | 48.39 | 27.0 |
| 8.1 | -0.21 | -0.21 | 0.05 | 0.52 | 0.52 | 0.52 | 0.455 | 0.571 | 46.90 | 25.8 |
| 8.2 | -0.17 | -0.16 | 0.07 | 0.50 | 0.50 | 0.55 | 0.466 | 0.553 | 45.92 | 24.5 |
| 8.3 | -0.13 | -0.13 | 0.06 | 0.49 | 0.49 | 0.56 | 0.475 | 0.539 | 45.32 | 23.5 |
| 8.4 | -0.10 | -0.10 | 0.05 | 0.48 | 0.48 | 0.55 | 0.479 | 0.526 | 44.82 | 22.6 |
| 8.5 | -0.07 | -0.07 | 0.04 | 0.48 | 0.48 | 0.53 | 0.481 | 0.515 | 44.36 | 22.0 |
| 8.6 | -0.06 | -0.06 | 0.05 | 0.47 | 0.48 | 0.48 | 0.477 | 0.501 | 43.65 | 21.6 |
| 8.7 | -0.05 | -0.05 | 0.07 | 0.46 | 0.46 | 0.44 | 0.472 | 0.479 | 42.26 | 21.2 |
| 8.8 | -0.03 | -0.03 | 0.12 | 0.44 | 0.44 | 0.40 | 0.473 | 0.452 | 40.33 | 20.3 |
| 8.9 | -0.01 | -0.01 | 0.17 | 0.42 | 0.42 | 0.39 | 0.481 | 0.426 | 38.45 | 19.2 |
| 9.0 | 0.01 | 0.01 | 0.21 | 0.40 | 0.40 | 0.39 | 0.490 | 0.403 | 36.74 | 18.1 |
| 9.1 | 0.04 | 0.04 | 0.24 | 0.37 | 0.37 | 0.39 | 0.501 | 0.379 | 34.92 | 17.0 |
| 9.2 | 0.08 | 0.08 | 0.26 | 0.35 | 0.35 | 0.40 | 0.518 | 0.355 | 33.06 | 15.4 |
| 9.3 | 0.13 | 0.13 | 0.28 | 0.34 | 0.34 | 0.40 | 0.540 | 0.336 | 31.64 | 13.6 |
| 9.4 | 0.17 | 0.17 | 0.30 | 0.35 | 0.35 | 0.40 | 0.564 | 0.325 | 31.01 | 12.0 |
| 9.5 | 0.19 | 0.19 | 0.32 | 0.36 | 0.36 | 0.40 | 0.583 | 0.322 | 31.02 | 10.9 |
| 9.6 | 0.21 | 0.21 | 0.34 | 0.37 | 0.37 | 0.40 | 0.596 | 0.320 | 31.12 | 10.3 |
| 9.7 | 0.22 | 0.23 | 0.36 | 0.37 | 0.37 | 0.40 | 0.607 | 0.315 | 30.95 | 9.7 |
| 9.8 | 0.24 | 0.24 | 0.38 | 0.37 | 0.37 | 0.41 | 0.619 | 0.309 | 30.69 | 9.1 |
| 9.9 | 0.26 | 0.26 | 0.39 | 0.37 | 0.37 | 0.42 | 0.631 | 0.305 | 30.64 | 8.5 |
| 10.0 | 0.28 | 0.28 | 0.40 | 0.37 | 0.37 | 0.43 | 0.643 | 0.304 | 30.77 | 8.0 |
| 10.1 | 0.30 | 0.31 | 0.40 | 0.38 | 0.38 | 0.42 | 0.653 | 0.302 | 30.91 | 7.6 |
| 10.2 | 0.32 | 0.32 | 0.41 | 0.40 | 0.40 | 0.41 | 0.664 | 0.303 | 31.34 | 7.2 |
| 10.5 | 0.30 | 0.30 | 0.44 | 0.41 | 0.42 | 0.41 | 0.664 | 0.309 | 32.92 | 7.4 |
| 11.0 | 0.32 | 0.32 | 0.54 | 0.36 | 0.36 | 0.48 | 0.690 | 0.292 | 32.60 | 6.6 |
| 11.5 | 0.40 | 0.40 | 0.41 | 0.34 | 0.34 | 0.50 | 0.695 | 0.284 | 33.12 | 5.9 |
| 12.0 | 0.41 | 0.41 | 0.41 | 0.33 | 0.33 | 0.43 | 0.692 | 0.264 | 32.09 | 5.6 |
| 12.5 | 0.43 | 0.43 | 0.44 | 0.34 | 0.34 | 0.35 | 0.703 | 0.244 | 30.93 | 5.0 |
| 13.0 | 0.43 | 0.43 | 0.45 | 0.28 | 0.28 | 0.30 | 0.693 | 0.208 | 27.46 | 4.7 |
| 13.5 | 0.45 | 0.46 | 0.47 | 0.24 | 0.24 | 0.25 | 0.700 | 0.173 | 23.61 | 4.1 |
| 14.0 | 0.49 | 0.50 | 0.53 | 0.20 | 0.20 | 0.22 | 0.725 | 0.145 | 20.62 | 3.2 |
| 14.5 | 0.54 | 0.54 | 0.54 | 0.20 | 0.20 | 0.21 | 0.748 | 0.135 | 19.83 | 2.7 |
| 15.0 | 0.55 | 0.55 | 0.57 | 0.19 | 0.19 | 0.21 | 0.757 | 0.128 | 19.51 | 2.4 |
| 15.5 | 0.57 | 0.57 | 0.59 | 0.15 | 0.15 | 0.17 | 0.765 | 0.102 | 16.06 | 2.1 |
| 16.0 | 0.60 | 0.60 | 0.62 | 0.13 | 0.13 | 0.15 | 0.781 | 0.086 | 13.87 | 1.7 |
| 16.5 | 0.63 | 0.63 | 0.64 | 0.11 | 0.11 | 0.13 | 0.799 | 0.074 | 12.39 | 1.4 |
| 17.0 | 0.66 | 0.66 | 0.67 | 0.12 | 0.12 | 0.13 | 0.820 | 0.075 | 13.00 | 1.1 |
| 17.5 | 0.67 | 0.67 | 0.68 | 0.11 | 0.11 | 0.11 | 0.822 | 0.066 | 11.69 | 1.1 |
| 18.0 | 0.68 | 0.68 | 0.69 | 0.11 | 0.11 | 0.10 | 0.830 | 0.064 | 11.62 | 1.0 |
| 18.5 | 0.69 | 0.68 | 0.71 | 0.09 | 0.09 | 0.08 | 0.835 | 0.053 | 9.91 | 0.9 |
| 19.0 | 0.70 | 0.71 | 0.73 | 0.06 | 0.06 | 0.07 | 0.845 | 0.039 | 7.53 | 0.7 |

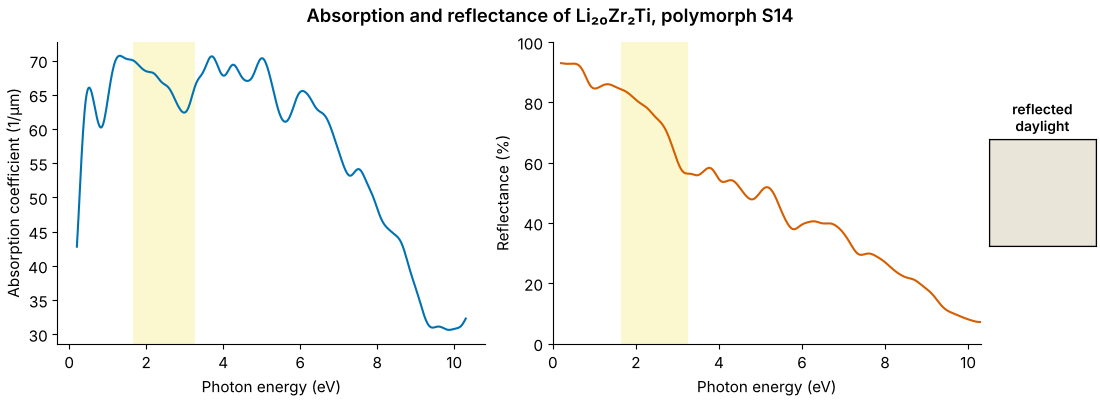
The absorption coefficient of the mean permittivity (left), and the reflectance face on as a mean over polarisations, smoothed by 0.05 eV (middle). Yellow marks the visible range. The square is the colour of reflected daylight.

Reflected daylight has the CIELAB coordinates L* 91, a* -1, b* 7, which is pale yellow.

#### Energy loss and films

A fast electron loses energy in proportion to −Im(1/ε), which peaks at a plasmon, where ε₁ passes through zero. A peak at which ε₁ stays far from zero comes from transitions between bands, and the main plasmon can lie above the range shown. Local fields, which are left out, move such peaks.

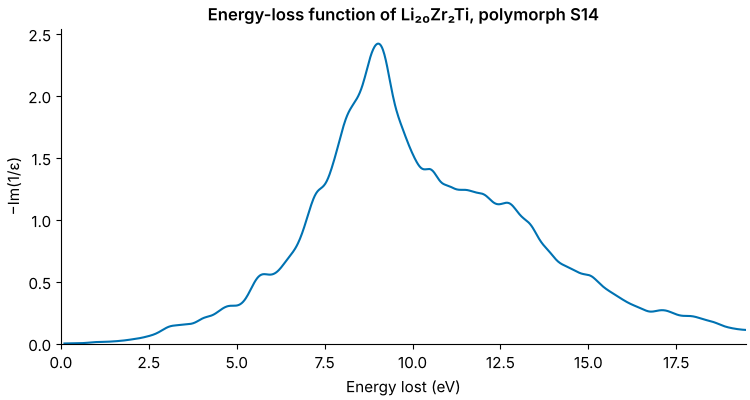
The loss function of the mean permittivity, as fast electrons would see it at small angles, smoothed by 0.1 eV.

| Peak (eV) | −Im(1/ε) | ε₁ there | ε₂ there |
| --- | --- | --- | --- |
| 9.02 | 2.42 | 0.08 | 0.39 |

A free-standing film of thickness d passes the share |(1 − r²) e^(iδ) / (1 − r² e^(2iδ))|² of the light, with r = (√ε − 1)/(√ε + 1) and δ = 2π √ε d/λ. The table gives it in %, for the mean permittivity.

| Wavelength (nm) | 5 nm | 20 nm | 50 nm |
| --- | --- | --- | --- |
| 193 | 85.3 | 45.4 | 8.3 |
| 248 | 81.6 | 38.0 | 5.6 |
| 355 | 76.6 | 31.8 | 4.7 |
| 405 | 78.3 | 34.7 | 6.1 |
| 486 | 79.0 | 32.1 | 4.7 |
| 589 | 75.3 | 25.8 | 3.3 |
| 656 | 73.2 | 23.0 | 2.7 |
| 1064 | 53.6 | 10.7 | 1.1 |
| 1550 | 52.8 | 10.2 | 1.2 |
| 2500 | 28.5 | 3.2 | 0.3 |

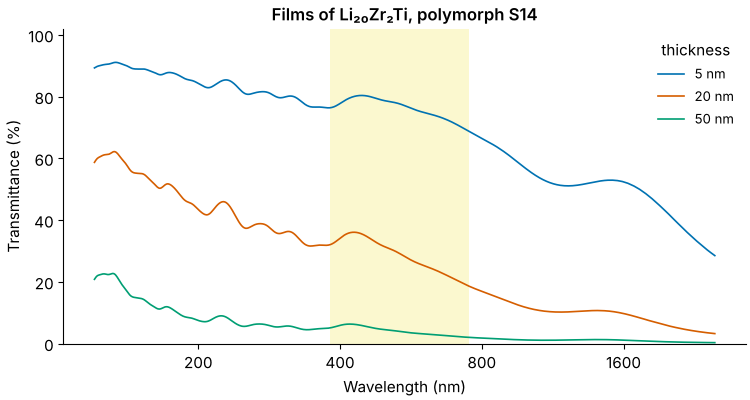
The transmittance of free-standing films of fine grains. Yellow marks the visible range.

#### Error bars

Each value was found again on each mesh alone. Its error bar is their standard deviation. The meshes are close to each other, and all have the same count along a₃, so that covers only part of the sampling's error, and not the smearing, the functional or the assumed damping. Every mesh has the carriers' plasma energies, whose own error is left out.

|  | Value | 4×4×2 | 5×5×2 | 6×6×2 | ± |
| --- | --- | --- | --- | --- | --- |
| Plasma edge along x, where ε₁ first rises through zero (eV) | 8.95 | 9.00 | 8.60 | 9.25 | 0.33 |
| Plasma edge along y, where ε₁ first rises through zero (eV) | 8.94 | 8.99 | 8.58 | 9.23 | 0.33 |
| Reflectance at 193 nm (%) | 40.1 | 48.7 | 33.3 | 38.2 | 7.9 |
| Reflectance at 450 nm (%) | 69.9 | 70.1 | 68.9 | 70.7 | 0.9 |
| Reflectance at 589 nm (%) | 79.7 | 83.6 | 75.1 | 79.4 | 4.2 |
| Reflectance at 1550 nm (%) | 88.3 | 84.0 | 90.4 | 90.8 | 3.8 |

#### Limits

n, k, α, the loss function and the films use the plain mean of ε, which is rough wherever ε₁ has unlike signs along the axes.



## Fermi surface and conduction of Li20Zr2Ti (S14)

The bands are VASP's, in r²SCAN, with a Hubbard U where the polymorph has one.

The values are those of state S14, which stands for the polymorph.

The cell, in Å, is the one relaxed in r²SCAN+rVV10, with 46 atoms. Tensors are in its Cartesian frame.

```
    3.1082    -0.0007    -0.0018
   -1.5544     2.6936     0.0014
   -1.3824    -0.9764   114.7162
```

The density was found in r²SCAN without spin polarisation or U, in VASP, with plane waves to 500 eV on a 12×12×2 mesh. The levels were then calculated on a 16×16×4 mesh, at 516 distinct points, and BoltzTraP2's Fourier series carried them to a 189×189×5 one. The series was made smooth as if the cell were 22 Å long, since the dispersion along a longer one would fade between the calculated points. All that took 15966 s on 60 CPUs (AMD EPYC). These are the levels of the 8 bands that come nearest to the Fermi level, in eV from VASP's value of it, at the 120 points where one is nearest.

| k | Band 82 | Band 85 | Band 89 | Band 95 | Band 98 | Band 108 | Band 109 | Band 110 |
| --- | --- | --- | --- | --- | --- | --- | --- | --- |
| (−0.188, 0.062, 0) | −2.791 | −2.582 | −2.171 | −1.513 | −1.175 | 0.000 | 0.087 | 0.096 |
| (0.062, 0.125, 0) | −2.790 | −2.583 | −2.172 | −1.514 | −1.176 | 0.000 | 0.084 | 0.093 |
| (−0.125, 0.062, 0.25) | −3.083 | −2.855 | −2.445 | −1.741 | −1.430 | 0.000 | 0.186 | 0.199 |
| (−0.062, −0.375, 0.25) | −0.828 | −0.689 | −0.466 | 0.000 | 0.290 | 1.039 | 1.058 | 1.219 |
| (−0.062, −0.062, 0.25) | −3.083 | −2.855 | −2.445 | −1.741 | −1.430 | 0.000 | 0.185 | 0.199 |
| (0.125, 0.062, 0) | −2.792 | −2.582 | −2.171 | −1.513 | −1.176 | −0.001 | 0.086 | 0.095 |
| (0.375, 0.125, 0) | −0.328 | −0.195 | 0.001 | 0.398 | 0.542 | 1.229 | 1.313 | 1.383 |
| (0.5, 0.125, 0) | −0.327 | −0.194 | 0.001 | 0.399 | 0.542 | 1.233 | 1.310 | 1.387 |
| (−0.188, 0.125, 0) | −2.789 | −2.583 | −2.171 | −1.514 | −1.175 | 0.001 | 0.085 | 0.094 |
| (0.5, −0.438, 0.25) | −0.125 | −0.001 | 0.165 | 0.506 | 0.672 | 1.120 | 1.156 | 1.198 |
| (0.125, 0.375, 0.5) | −0.329 | −0.194 | 0.001 | 0.400 | 0.544 | 1.224 | 1.306 | 1.373 |
| (−0.125, 0.188, 0) | −2.784 | −2.586 | −2.172 | −1.515 | −1.174 | 0.002 | 0.083 | 0.092 |
| (−0.062, 0.188, 0) | −2.785 | −2.586 | −2.172 | −1.515 | −1.174 | 0.002 | 0.083 | 0.092 |
| (0.438, 0.5, 0.25) | −0.126 | −0.002 | 0.165 | 0.504 | 0.672 | 1.120 | 1.157 | 1.198 |
| (0.188, −0.25, 0.25) | −2.425 | −2.162 | −1.783 | −1.205 | −0.887 | −0.002 | 0.235 | 0.286 |
| (0.062, −0.125, 0.25) | −3.090 | −2.851 | −2.445 | −1.739 | −1.433 | −0.002 | 0.186 | 0.196 |
| (0.062, 0.062, 0) | −3.070 | −2.860 | −2.446 | −1.744 | −1.426 | 0.003 | 0.185 | 0.201 |
| (−0.125, 0.062, 0) | −3.070 | −2.860 | −2.445 | −1.744 | −1.425 | 0.003 | 0.185 | 0.201 |
| (−0.062, 0.125, 0) | −3.068 | −2.861 | −2.446 | −1.745 | −1.425 | 0.003 | 0.184 | 0.201 |
| (0.5, 0.438, 0) | −0.124 | −0.003 | 0.162 | 0.497 | 0.679 | 1.121 | 1.156 | 1.197 |
| (−0.062, 0.125, 0.25) | −3.091 | −2.851 | −2.445 | −1.739 | −1.433 | −0.003 | 0.185 | 0.197 |
| (0.5, 0, 0) | 0.004 | 0.085 | 0.239 | 0.521 | 0.656 | 1.017 | 1.053 | 1.061 |
| (0.125, 0.5, 0) | −0.328 | −0.197 | −0.004 | 0.393 | 0.543 | 1.230 | 1.300 | 1.379 |
| (0.438, 0.5, 0) | −0.124 | −0.004 | 0.160 | 0.493 | 0.680 | 1.122 | 1.155 | 1.199 |
| (0.5, 0, 0.25) | 0.004 | 0.084 | 0.238 | 0.525 | 0.654 | 1.017 | 1.053 | 1.061 |
| (−0.438, 0.062, 0.25) | −0.825 | −0.687 | −0.463 | 0.004 | 0.297 | 1.052 | 1.059 | 1.232 |
| (0.062, −0.438, 0.25) | −0.829 | −0.687 | −0.461 | 0.004 | 0.288 | 1.033 | 1.065 | 1.209 |
| (0.125, −0.062, 0.25) | −3.098 | −2.846 | −2.444 | −1.736 | −1.436 | −0.004 | 0.188 | 0.195 |
| (−0.375, −0.062, 0.25) | −0.826 | −0.687 | −0.464 | 0.004 | 0.297 | 1.051 | 1.059 | 1.233 |
| (0.5, 0, 0.5) | 0.004 | 0.082 | 0.237 | 0.529 | 0.652 | 1.017 | 1.053 | 1.061 |
| (0, 0, 0) | −3.301 | −3.069 | −2.654 | −1.933 | −1.625 | −0.197 | 0.005 | 0.008 |
| (0.5, 0.375, 0) | −0.326 | −0.188 | 0.005 | 0.401 | 0.545 | 1.227 | 1.318 | 1.377 |
| (0, 0.5, 0) | −0.005 | 0.084 | 0.235 | 0.532 | 0.646 | 0.979 | 1.045 | 1.061 |
| (0.5, 0.5, 0) | 0.005 | 0.089 | 0.239 | 0.542 | 0.651 | 1.016 | 1.023 | 1.039 |
| (0, 0, 0.25) | −3.316 | −3.063 | −2.654 | −1.929 | −1.629 | −0.198 | 0.005 | 0.008 |
| (0.062, 0.062, 0.25) | −3.098 | −2.846 | −2.444 | −1.736 | −1.437 | −0.005 | 0.187 | 0.195 |
| (−0.188, 0.062, 0.25) | −2.798 | −2.578 | −2.171 | −1.510 | −1.179 | −0.005 | 0.088 | 0.096 |
| (−0.188, 0.25, 0.25) | −2.417 | −2.169 | −1.785 | −1.213 | −0.879 | 0.005 | 0.229 | 0.291 |
| (−0.062, 0.25, 0.25) | −2.428 | −2.161 | −1.785 | −1.203 | −0.890 | −0.005 | 0.237 | 0.283 |
| (0.5, 0.5, 0.25) | 0.005 | 0.090 | 0.240 | 0.537 | 0.657 | 1.016 | 1.023 | 1.039 |
| (−0.375, 0.5, 0.25) | −0.325 | −0.195 | −0.005 | 0.398 | 0.542 | 1.235 | 1.307 | 1.396 |
| (−0.125, −0.062, 0.25) | −2.797 | −2.579 | −2.171 | −1.511 | −1.179 | −0.005 | 0.087 | 0.095 |
| (0, 0, 0.5) | −3.341 | −3.051 | −2.654 | −1.920 | −1.640 | −0.199 | 0.005 | 0.008 |
| (0.438, 0.5, 0.5) | −0.123 | −0.005 | 0.160 | 0.501 | 0.674 | 1.125 | 1.152 | 1.202 |
| (0.5, 0.5, 0.5) | 0.005 | 0.090 | 0.242 | 0.532 | 0.661 | 1.016 | 1.023 | 1.039 |
| (0.125, 0.375, 0) | −0.331 | −0.190 | 0.006 | 0.399 | 0.545 | 1.222 | 1.310 | 1.367 |
| (−0.375, 0, 0.25) | −1.258 | −1.051 | −0.811 | −0.339 | −0.006 | 0.920 | 0.937 | 1.041 |
| (0, 0.5, 0.25) | −0.006 | 0.086 | 0.238 | 0.530 | 0.650 | 0.979 | 1.045 | 1.061 |
| (0.062, −0.25, 0.25) | −2.416 | −2.171 | −1.784 | −1.216 | −0.878 | 0.006 | 0.226 | 0.292 |
| (0.375, 0.125, 0.5) | −0.330 | −0.190 | 0.006 | 0.398 | 0.543 | 1.227 | 1.318 | 1.375 |
| (0.5, 0.438, 0.5) | −0.122 | −0.006 | 0.159 | 0.499 | 0.677 | 1.126 | 1.150 | 1.202 |
| (0.062, 0.438, 0) | −0.133 | −0.007 | 0.164 | 0.493 | 0.675 | 1.106 | 1.134 | 1.193 |
| (0.375, 0.5, 0) | −0.325 | −0.195 | −0.007 | 0.395 | 0.543 | 1.237 | 1.307 | 1.390 |
| (−0.438, 0.375, 0.25) | −0.825 | −0.687 | −0.460 | 0.007 | 0.292 | 1.038 | 1.065 | 1.222 |
| (0.5, 0.438, 0.25) | −0.121 | −0.007 | 0.155 | 0.488 | 0.684 | 1.127 | 1.149 | 1.202 |
| (−0.062, −0.125, 0.25) | −2.800 | −2.578 | −2.171 | −1.510 | −1.180 | −0.007 | 0.086 | 0.093 |
| (0, 0.5, 0.5) | −0.007 | 0.087 | 0.241 | 0.528 | 0.653 | 0.980 | 1.045 | 1.061 |
| (−0.375, 0.438, 0) | −0.826 | −0.685 | −0.457 | 0.008 | 0.291 | 1.032 | 1.072 | 1.210 |
| (0.062, 0.5, 0) | −0.132 | −0.008 | 0.163 | 0.490 | 0.679 | 1.106 | 1.134 | 1.192 |
| (−0.188, 0.125, 0.25) | −2.801 | −2.577 | −2.171 | −1.509 | −1.180 | −0.008 | 0.087 | 0.095 |
| (0.062, 0.438, 0.25) | −0.132 | −0.008 | 0.162 | 0.498 | 0.671 | 1.106 | 1.134 | 1.193 |
| (−0.438, 0.5, 0.25) | −0.122 | −0.008 | 0.154 | 0.488 | 0.682 | 1.128 | 1.149 | 1.203 |
| (−0.062, 0.5, 0.25) | −0.134 | −0.008 | 0.163 | 0.498 | 0.672 | 1.105 | 1.136 | 1.191 |
| (0.25, −0.188, 0.25) | −2.433 | −2.154 | −1.782 | −1.195 | −0.894 | −0.008 | 0.242 | 0.282 |
| (0.5, 0.062, 0.5) | −0.131 | −0.008 | 0.165 | 0.487 | 0.684 | 1.133 | 1.163 | 1.215 |
| (0.5, 0.125, 0.5) | −0.330 | −0.189 | 0.008 | 0.399 | 0.543 | 1.224 | 1.320 | 1.374 |
| (0.5, 0.375, 0.5) | −0.326 | −0.187 | 0.008 | 0.405 | 0.544 | 1.227 | 1.315 | 1.384 |
| (0.188, 0.375, 0) | 0.265 | 0.332 | 0.444 | 0.731 | 0.878 | 1.414 | 1.493 | 1.505 |
| (0.188, 0.438, 0) | 0.264 | 0.332 | 0.443 | 0.731 | 0.877 | 1.416 | 1.491 | 1.508 |
| (−0.062, 0.438, 0) | −0.830 | −0.685 | −0.455 | 0.009 | 0.286 | 1.027 | 1.071 | 1.202 |
| (0.188, 0.375, 0.25) | 0.265 | 0.332 | 0.444 | 0.730 | 0.878 | 1.413 | 1.493 | 1.505 |
| (0.188, 0.438, 0.25) | 0.264 | 0.331 | 0.443 | 0.730 | 0.877 | 1.418 | 1.488 | 1.512 |
| (−0.188, −0.438, 0.25) | 0.264 | 0.331 | 0.445 | 0.730 | 0.877 | 1.412 | 1.496 | 1.504 |
| (−0.188, −0.375, 0.25) | 0.265 | 0.332 | 0.443 | 0.731 | 0.878 | 1.418 | 1.488 | 1.510 |
| (0.438, 0.062, 0.5) | −0.131 | −0.009 | 0.165 | 0.487 | 0.681 | 1.134 | 1.164 | 1.215 |
| (0.188, 0.375, 0.5) | 0.265 | 0.332 | 0.443 | 0.730 | 0.878 | 1.417 | 1.488 | 1.510 |
| (0.188, 0.438, 0.5) | 0.264 | 0.331 | 0.445 | 0.730 | 0.878 | 1.415 | 1.491 | 1.509 |
| (0.438, 0.062, 0.25) | −0.131 | −0.010 | 0.164 | 0.492 | 0.679 | 1.134 | 1.163 | 1.215 |
| (−0.25, 0.188, 0.25) | −2.409 | −2.174 | −1.784 | −1.219 | −0.873 | 0.010 | 0.225 | 0.296 |
| (0.125, 0.5, 0.25) | −0.327 | −0.200 | −0.010 | 0.394 | 0.543 | 1.235 | 1.295 | 1.387 |
| (−0.062, −0.188, 0.25) | −2.409 | −2.176 | −1.784 | −1.221 | −0.873 | 0.010 | 0.223 | 0.295 |
| (0.5, −0.062, 0.25) | −0.130 | −0.010 | 0.164 | 0.493 | 0.681 | 1.132 | 1.163 | 1.215 |
| (0.188, 0.062, 0) | −2.408 | −2.175 | −1.783 | −1.221 | −0.871 | 0.011 | 0.224 | 0.297 |
| (−0.375, 0.375, 0) | −1.259 | −1.050 | −0.806 | −0.324 | −0.011 | 0.917 | 0.931 | 1.015 |
| (0.062, 0.188, 0.25) | −2.436 | −2.154 | −1.784 | −1.194 | −0.898 | −0.011 | 0.243 | 0.278 |
| (0.5, 0.375, 0.25) | −0.322 | −0.196 | −0.011 | 0.396 | 0.545 | 1.240 | 1.303 | 1.399 |
| (0.188, 0.062, 0.5) | −2.435 | −2.153 | −1.783 | −1.192 | −0.897 | −0.011 | 0.244 | 0.279 |
| (−0.25, 0.062, 0.5) | −2.435 | −2.152 | −1.783 | −1.191 | −0.898 | −0.011 | 0.246 | 0.279 |
| (0.125, 0.5, 0.5) | −0.333 | −0.187 | 0.011 | 0.404 | 0.543 | 1.215 | 1.315 | 1.363 |
| (−0.25, 0.062, 0) | −2.407 | −2.175 | −1.782 | −1.221 | −0.870 | 0.012 | 0.224 | 0.298 |
| (0.062, 0.188, 0) | −2.406 | −2.179 | −1.784 | −1.224 | −0.870 | 0.012 | 0.221 | 0.297 |
| (0.375, 0.188, 0) | 0.256 | 0.332 | 0.444 | 0.732 | 0.880 | 1.438 | 1.494 | 1.519 |
| (0.438, 0.188, 0) | 0.258 | 0.333 | 0.445 | 0.733 | 0.881 | 1.439 | 1.493 | 1.520 |
| (0.188, 0.5, 0) | −0.478 | −0.384 | −0.141 | 0.337 | 0.480 | 1.080 | 1.293 | 1.298 |
| (0.438, 0, 0.25) | −0.508 | −0.364 | −0.141 | 0.281 | 0.491 | 1.100 | 1.188 | 1.228 |
| (0.375, 0.188, 0.25) | 0.256 | 0.332 | 0.445 | 0.732 | 0.880 | 1.434 | 1.500 | 1.513 |
| (0.438, 0.188, 0.25) | 0.258 | 0.333 | 0.444 | 0.734 | 0.880 | 1.439 | 1.494 | 1.519 |
| (−0.062, −0.438, 0.25) | −0.128 | −0.012 | 0.156 | 0.484 | 0.680 | 1.109 | 1.131 | 1.194 |
| (−0.125, −0.375, 0.25) | −0.326 | −0.201 | −0.012 | 0.393 | 0.544 | 1.237 | 1.293 | 1.388 |
| (−0.438, −0.188, 0.25) | 0.258 | 0.333 | 0.446 | 0.734 | 0.881 | 1.435 | 1.499 | 1.515 |
| (−0.375, −0.188, 0.25) | 0.256 | 0.332 | 0.443 | 0.732 | 0.880 | 1.439 | 1.493 | 1.519 |
| (0.062, 0.062, 0.5) | −3.114 | −2.835 | −2.444 | −1.728 | −1.446 | −0.012 | 0.188 | 0.193 |
| (−0.125, 0.062, 0.5) | −3.114 | −2.835 | −2.443 | −1.728 | −1.446 | −0.012 | 0.188 | 0.194 |
| (0.375, 0.188, 0.5) | 0.256 | 0.332 | 0.444 | 0.732 | 0.880 | 1.435 | 1.500 | 1.513 |
| (0.438, 0.188, 0.5) | 0.258 | 0.333 | 0.445 | 0.734 | 0.880 | 1.435 | 1.501 | 1.512 |
| (0.312, 0.5, 0) | −0.476 | −0.383 | −0.141 | 0.338 | 0.480 | 1.087 | 1.291 | 1.306 |
| (0.5, 0.125, 0.25) | −0.324 | −0.201 | −0.013 | 0.392 | 0.543 | 1.242 | 1.301 | 1.394 |
| (−0.375, 0.375, 0.25) | −1.258 | −1.051 | −0.806 | −0.322 | −0.013 | 0.917 | 0.931 | 1.016 |
| (−0.375, 0.438, 0.25) | −0.827 | −0.685 | −0.455 | 0.013 | 0.288 | 1.032 | 1.073 | 1.210 |
| (0.062, 0.5, 0.25) | −0.127 | −0.013 | 0.154 | 0.484 | 0.680 | 1.109 | 1.132 | 1.193 |
| (0.438, −0.438, 0.25) | −0.507 | −0.360 | −0.140 | 0.281 | 0.484 | 1.089 | 1.180 | 1.214 |
| (0, −0.375, 0.25) | −1.261 | −1.052 | −0.811 | −0.331 | −0.013 | 0.927 | 0.933 | 1.017 |
| (−0.188, −0.312, 0.25) | −0.476 | −0.384 | −0.141 | 0.338 | 0.482 | 1.081 | 1.293 | 1.299 |
| (−0.188, −0.062, 0.25) | −2.405 | −2.178 | −1.783 | −1.223 | −0.869 | 0.013 | 0.222 | 0.298 |
| (−0.062, 0.125, 0.5) | −3.121 | −2.831 | −2.444 | −1.725 | −1.450 | −0.013 | 0.188 | 0.192 |
| (0.062, 0.438, 0.5) | −0.127 | −0.013 | 0.153 | 0.490 | 0.675 | 1.109 | 1.131 | 1.194 |
| (0.062, 0.5, 0.5) | −0.128 | −0.013 | 0.154 | 0.493 | 0.674 | 1.107 | 1.133 | 1.192 |
| (0, 0.125, 0) | −2.997 | −2.792 | −2.377 | −1.685 | −1.361 | 0.042 | 0.109 | 0.163 |
| (−0.125, 0.125, 0) | −2.996 | −2.792 | −2.377 | −1.685 | −1.361 | 0.043 | 0.110 | 0.164 |
| (−0.25, 0.188, 0) | −2.403 | −2.178 | −1.783 | −1.224 | −0.868 | 0.014 | 0.221 | 0.299 |

For the density VASP printed:

```
       N       E                     dE             d eps       ncg     rms          rms(c)
DAV:   1    -0.205543914060E+04   -0.20554E+04   -0.89229E+03 71672   0.174E+02    0.137E+02
DAV:   2    -0.111369474848E+04    0.94174E+03   -0.27501E+03 82072   0.353E+02    0.775E+01
DAV:   3    -0.778231734322E+03    0.33546E+03   -0.44116E+02 70568   0.608E+01    0.475E+01
DAV:   4    -0.635315159362E+03    0.14292E+03   -0.31223E+02 71576   0.461E+01    0.430E+01
DAV:   5    -0.518401765491E+03    0.11691E+03   -0.13199E+02 72992   0.263E+01    0.359E+01
DAV:   6    -0.449697668300E+03    0.68704E+02   -0.11998E+02 73376   0.277E+01    0.338E+01
DAV:   7    -0.383926992753E+03    0.65771E+02   -0.94967E+01 71256   0.374E+01    0.285E+01
DAV:   8    -0.357987804853E+03    0.25939E+02   -0.46447E+01 68656   0.181E+01    0.214E+01
DAV:   9    -0.323719930603E+03    0.34268E+02   -0.40012E+01 69104   0.183E+01    0.226E+01
DAV:  10    -0.303473998644E+03    0.20246E+02   -0.53506E+01 71592   0.167E+01    0.184E+01
DAV:  11    -0.294562096060E+03    0.89119E+01   -0.50414E+01 73696   0.150E+01    0.181E+01
DAV:  12    -0.289769456471E+03    0.47926E+01   -0.47557E+01 71224   0.113E+01    0.190E+01
DAV:  13    -0.308908663179E+03   -0.19139E+02   -0.55946E+01 70976   0.156E+01    0.150E+01
DAV:  14    -0.308882464792E+03    0.26198E-01   -0.58184E+01 63760   0.101E+01    0.218E+01
DAV:  15    -0.306924477998E+03    0.19580E+01   -0.76206E+01 67632   0.179E+01    0.140E+01
DAV:  16    -0.312102224590E+03   -0.51777E+01   -0.56431E+01 64000   0.124E+01    0.234E+01
DAV:  17    -0.295368528181E+03    0.16734E+02   -0.28543E+01 66676   0.109E+01    0.105E+01
DAV:  18    -0.294921154607E+03    0.44737E+00   -0.53413E+00 66928   0.524E+00    0.518E+00
DAV:  19    -0.294038665268E+03    0.88249E+00   -0.94907E-01 69456   0.227E+00    0.450E+00
DAV:  20    -0.297275242490E+03   -0.32366E+01   -0.38831E+00 70936   0.164E+00    0.105E+01
DAV:  21    -0.294318712086E+03    0.29565E+01   -0.14801E+01 66232   0.279E+00    0.955E+00
DAV:  22    -0.293607266635E+03    0.71145E+00   -0.65591E-01 61992   0.170E+00    0.740E+00
DAV:  23    -0.293561154656E+03    0.46112E-01   -0.37052E-02 73136   0.666E-01    0.715E+00
DAV:  24    -0.293066262111E+03    0.49489E+00   -0.37455E+00 67416   0.106E+00    0.267E+00
DAV:  25    -0.293061007762E+03    0.52543E-02   -0.65241E-01 59288   0.109E+00    0.284E+00
DAV:  26    -0.293028520444E+03    0.32487E-01   -0.22564E-01 67112   0.605E-01    0.164E+00
DAV:  27    -0.293070138083E+03   -0.41618E-01   -0.26262E-01 62704   0.502E-01    0.228E+00
DAV:  28    -0.293097544909E+03   -0.27407E-01   -0.44324E-02 64920   0.357E-01    0.223E+00
DAV:  29    -0.293014895063E+03    0.82650E-01   -0.18703E-01 67528   0.379E-01    0.807E-01
DAV:  30    -0.293007452087E+03    0.74430E-02   -0.62377E-02 64680   0.334E-01    0.432E-01
DAV:  31    -0.293005350965E+03    0.21011E-02   -0.59168E-03 68088   0.193E-01    0.256E-01
DAV:  32    -0.293003951256E+03    0.13997E-02   -0.16263E-03 62488   0.101E-01    0.210E-01
DAV:  33    -0.293004970696E+03   -0.10194E-02   -0.36694E-03 46264   0.814E-02    0.148E-01
DAV:  34    -0.293004111361E+03    0.85934E-03   -0.10497E-03 47688   0.670E-02    0.910E-02
DAV:  35    -0.293004007970E+03    0.10339E-03   -0.15224E-04 37840   0.447E-02    0.737E-02
DAV:  36    -0.293003962417E+03    0.45553E-04   -0.65054E-04 33696   0.531E-02    0.361E-02
DAV:  37    -0.293004083086E+03   -0.12067E-03   -0.11429E-04 34032   0.479E-02    0.344E-02
DAV:  38    -0.293004106501E+03   -0.23416E-04   -0.38083E-05 29976   0.481E-02    0.210E-02
DAV:  39    -0.293004096566E+03    0.99353E-05   -0.39398E-05 29360   0.384E-02    0.125E-02
DAV:  40    -0.293004114715E+03   -0.18149E-04   -0.53727E-05 28928   0.332E-02    0.114E-02
DAV:  41    -0.293004111869E+03    0.28458E-05   -0.96627E-06 28568   0.247E-02
   1 F= -.29300411E+03 E0= -.29294639E+03  d E =-.115454E+00
```

### The Fermi surface

Counting the electrons on the fine mesh at 300 K puts the Fermi level +18 meV from VASP's. The sheets are:

| Band | Share of the zone filled | States per eV and cell | Speed (10⁶ m/s) | Width (eV) |
| --- | --- | --- | --- | --- |
| 77 | 0.956 | 0.878 | 0.35 | 3.69 |
| 78 | 0.949 | 0.871 | 0.39 | 3.70 |
| 79 | 0.872 | 1.05 | 0.50 | 3.68 |
| 80 | 0.859 | 0.881 | 0.58 | 3.70 |
| 81 | 0.852 | 0.932 | 0.57 | 3.66 |
| 82 | 0.845 | 0.968 | 0.55 | 3.61 |
| 83 | 0.827 | 0.793 | 0.61 | 3.83 |
| 84 | 0.819 | 0.781 | 0.62 | 3.83 |
| 85 | 0.810 | 0.732 | 0.65 | 4.16 |
| 86 | 0.797 | 0.654 | 0.70 | 4.16 |
| 87 | 0.782 | 0.664 | 0.68 | 4.00 |
| 88 | 0.770 | 0.637 | 0.70 | 4.00 |
| 89 | 0.747 | 0.677 | 0.65 | 3.82 |
| 90 | 0.733 | 0.655 | 0.66 | 3.82 |
| 91 | 0.700 | 0.636 | 0.67 | 3.67 |
| 92 | 0.686 | 0.628 | 0.69 | 3.68 |
| 93 | 0.654 | 0.585 | 0.72 | 3.53 |
| 94 | 0.639 | 0.566 | 0.73 | 3.54 |
| 95 | 0.603 | 0.555 | 0.73 | 3.33 |
| 96 | 0.590 | 0.530 | 0.76 | 3.34 |
| 97 | 0.549 | 0.566 | 0.68 | 3.17 |
| 98 | 0.537 | 0.557 | 0.68 | 3.20 |
| 99 | 0.486 | 0.519 | 0.69 | 2.99 |
| 100 | 0.478 | 0.512 | 0.69 | 3.02 |
| 101 | 0.419 | 0.479 | 0.68 | 2.83 |
| 102 | 0.415 | 0.478 | 0.68 | 2.86 |
| 103 | 0.352 | 0.495 | 0.60 | 2.63 |
| 104 | 0.350 | 0.510 | 0.58 | 2.64 |
| 105 | 0.283 | 0.524 | 0.52 | 2.43 |
| 106 | 0.276 | 0.523 | 0.51 | 2.50 |
| 107 | 0.191 | 1.44 | 0.31 | 2.28 |
| 108 | 0.154 | 2.28 | 0.26 | 2.28 |
| 109 | 0.014 | 0.780 | 0.15 | 2.08 |
| 110 | 0.008 | 0.456 | 0.15 | 2.13 |

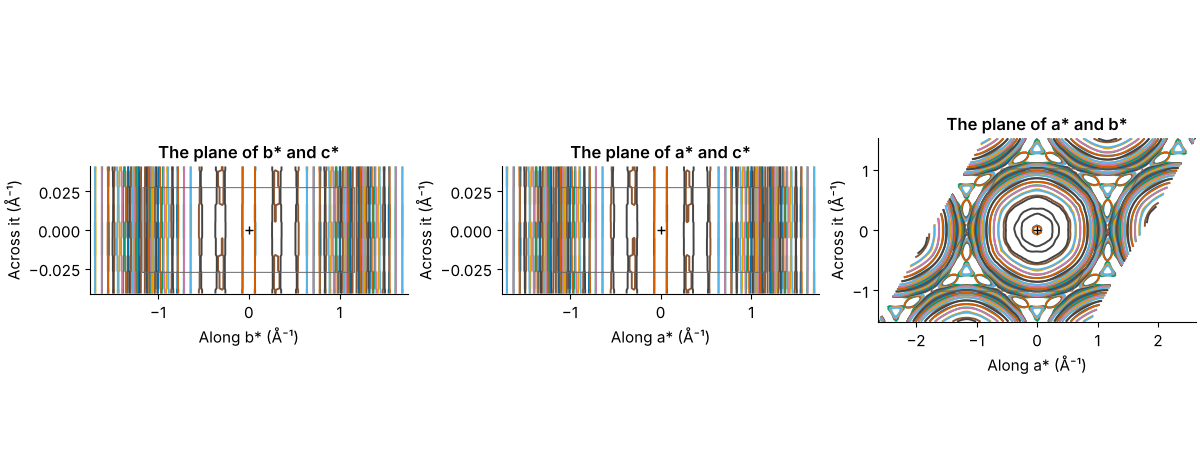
The Fermi surface of Li20Zr2Ti (S14), cut by three planes through Γ, which the cross marks. The grey outline is one cell of the reciprocal lattice, whose a*, b* and c* lie along the Cartesian directions (0.87, 0.50, 0.01), (0.00, 1.00, 0.01) and (0.00, 0.00, 1.00). A long, thin plane is stretched, so its two axes have different scales. Colours tell neighbouring bands apart, and repeat.

### Conduction

With one time τ between collisions, σ/τ = e² ∑ vv (−∂f/∂E) over a unit volume. At 300 K, in 10¹⁹ S/(m s), it is:

```
   63.496    -0.098    -0.043
   -0.098    63.482     0.012
   -0.043     0.012     6.588
```

Each principal value gives a plasma energy ħ√(σ/τε₀). With one free path λ instead, σ/λ is the same sum with each term over its speed. In 10¹⁴ S/m² it is:

```
    9.943    -0.016    -0.004
   -0.016     9.949     0.003
   -0.004     0.003     1.398
```

34 bands cross the Fermi level, with 0.54 states per eV and atom and a root mean square speed of 0.57×10⁶ m/s. The unscreened plasma energies along the principal axes are 1.8, 5.6 and 5.6 eV. The product of the resistivity and the free path is 14×10⁻¹⁶ Ω m², the inverse of the mean σ/λ, which is for grains side by side.

| T (K) | Fermi level (meV) | States per eV and atom | σ/τ (S/(m s)) | σ/τ on the coarser mesh | S (μV/K) | S on the coarser mesh |
| --- | --- | --- | --- | --- | --- | --- |
| 300 | +18 | 0.539 | 4.45×10²⁰ | 3.42×10²⁰ | +5.3 | +4.5 |
| 600 | +18 | 0.539 | 4.43×10²⁰ | 3.41×10²⁰ | +9.4 | +7.4 |
| 900 | +16 | 0.537 | 4.37×10²⁰ | 3.41×10²⁰ | +13.0 | +9.3 |

### Limits

Two bands touch within 0.1 eV of the Fermi level. The Fourier series rounds that crossing, which tends to make the density of states too high and the speeds too low. A mesh twice as coarse, on the same density, changes the mean σ/τ by 23%, and a Fourier series smooths the places where bands cross. Spin–orbit coupling is left out. The time between collisions wasn't calculated, since that needs the coupling to phonons, so no resistivity is predicted. One time for all carriers often gives a metal's Seebeck coefficient the wrong sign.
